# Simulated properties of SrMnAg2I8, polymorph S14

The nominal charges in SrMnAg2I8 are Sr +2, Mn +4, Ag +1 and I -1. A structure search gave the polymorphs and their orderings their names. “The learned potential” is the interatomic potential of that search. Our DFT code, like VASP, is a plane-wave DFT code. r²SCAN+EpsX is a hybrid whose share of exact exchange is set by the crystal's calculated ε∞. These logs supplement a report on the compound, whose other calculations supply the inputs that aren't derived here.

S14, an ordered state, as relaxed in r²SCAN+rVV10 with no U, in fractional coordinates:
P1; a 4.429, b 17.550, c 22.456, α 81.3, β 89.4, γ 89.8
Sr 0.308 0.271 0.619
Sr 0.808 0.956 0.634
Sr 0.328 0.233 0.120
Sr 0.829 0.924 0.136
Mn 0.783 0.512 0.628
Mn 0.281 0.711 0.633
Mn 0.825 0.479 0.118
Mn 0.305 0.678 0.129
Ag 0.829 0.156 0.812
Ag 0.534 0.119 0.945
Ag 0.469 0.360 0.936
Ag 0.078 0.818 0.803
Ag 0.994 0.123 0.310
Ag 0.480 0.069 0.445
Ag 0.585 0.412 0.451
Ag 0.095 0.780 0.304
I 0.310 0.955 0.742
I 0.805 0.144 0.691
I 0.734 0.577 0.875
I 0.308 0.082 0.561
I 0.800 0.365 0.695
I 0.302 0.469 0.549
I 0.970 0.430 0.861
I 0.816 0.273 0.511
I 0.289 0.561 0.702
I 0.798 0.662 0.559
I 0.392 0.722 0.896
I 0.327 0.237 0.852
I 0.792 0.757 0.709
I 0.306 0.857 0.563
I 0.990 0.024 0.899
I 0.718 0.871 0.900
I 0.327 0.919 0.244
I 0.824 0.109 0.195
I 0.927 0.516 0.365
I 0.340 0.051 0.062
I 0.824 0.333 0.190
I 0.333 0.434 0.043
I 0.206 0.371 0.354
I 0.833 0.242 0.008
I 0.324 0.527 0.194
I 0.823 0.632 0.054
I 0.428 0.675 0.390
I 0.463 0.204 0.353
I 0.817 0.721 0.208
I 0.324 0.827 0.064
I 0.956 0.987 0.402
I 0.704 0.821 0.401
Sr has 8 I at 3.26–3.75 Å; Mn has 6 I at 2.78–3.05 Å; Ag has 4 or 5 I at 2.74–3.21 Å; I–I contacts of 2.85–3.14 Å.
By those neighbours, the Sr polyhedra share edges and faces with one another and form chains; the Mn polyhedra share edges with one another and form chains; the Ag polyhedra share corners and edges with one another and form isolated groups and chains. All the bonds between cations and anions together form isolated groups and a three-dimensional network.

A calculation below may use another cell or other axes, or relax the structure again.

## Magnetism of SrMnAg2I8, polymorph S14

These runs look for the magnetic ground state. They fix a Hubbard U, try several fillings of the open shells, and go on to compare spin orders where there are any to compare.

Starting structure, polymorph S14, as r²SCAN+rVV10 relaxed it
atoms  volume (Å³ an atom)
48     35.947

Our DFT code, linear response in r²SCAN+U, polymorph S14, in a first state, with U in = Mn 4.0 eV, cell repeated 2×1×1
Crystal: 96 atoms, lattice volume = 3450.906 Å³
Mn (atom 0 and its equivalents): n₀ = 5.2070, χ₀ = -0.0627 eV⁻¹, χ = -0.0541 eV⁻¹, U = 2.533 eV
Mn (atom 1 and its equivalents): n₀ = 5.2070, χ₀ = -0.0627 eV⁻¹, χ = -0.0541 eV⁻¹, U = 2.535 eV
Mn (atom 2 and its equivalents): n₀ = 5.2043, χ₀ = -0.0618 eV⁻¹, χ = -0.0535 eV⁻¹, U = 2.504 eV
Mn (atom 3 and its equivalents): n₀ = 5.2071, χ₀ = -0.0627 eV⁻¹, χ = -0.0541 eV⁻¹, U = 2.537 eV

Our DFT code, linear response in r²SCAN+U, polymorph S14, in the lowest state of the search below, with U in = Mn 2.53 eV, cell repeated 2×1×1
Crystal: 96 atoms, lattice volume = 3450.906 Å³
Mn (atom 0 and its equivalents): n₀ = 5.2454, χ₀ = -0.0796 eV⁻¹, χ = -0.0654 eV⁻¹, U = 2.732 eV
Mn (atom 1 and its equivalents): n₀ = 5.2454, χ₀ = -0.0796 eV⁻¹, χ = -0.0654 eV⁻¹, U = 2.734 eV
Mn (atom 2 and its equivalents): n₀ = 5.2423, χ₀ = -0.0785 eV⁻¹, χ = -0.0647 eV⁻¹, U = 2.704 eV
Mn (atom 3 and its equivalents): n₀ = 5.2454, χ₀ = -0.0795 eV⁻¹, χ = -0.0653 eV⁻¹, U = 2.735 eV

U by element, polymorph S14. The U used comes from the state before the last search, as the mean over that element's sites, and the last column is how far it moves when recalculated in that search's lowest state
element  U used (eV)  from             change (eV)
Mn       2.53         linear response  0.2

Occupation-matrix control in r²SCAN+U, polymorph S14, Mn with 3 electrons: 12 of 12 starts converged, and the lowest 10 end within 1 meV an ion of each other
above lowest (eV an ion)  gap (eV)  moments (μB)
0.0000                    0.97      Mn |m| 4.61 to 4.62

Our DFT code, U-ramping in r²SCAN+U, polymorph S14 (some columns)
ramp step   1: up U = 0.0000 eV  F+E_penalty+E_count = -331601.41078745 eV  (n_scf = 26, accepted)
ramp step   2: up U = 0.2500 eV  F+E_penalty+E_count = -331601.25534763 eV  (n_scf = 11, accepted)
ramp step   3: up U = 0.5000 eV  F+E_penalty+E_count = -331601.10371270 eV  (n_scf = 11, accepted)
ramp step   4: up U = 1.0000 eV  F+E_penalty+E_count = -331600.81157091 eV  (n_scf = 12, accepted)
ramp step   5: up U = 1.5000 eV  F+E_penalty+E_count = -331600.53379956 eV  (n_scf = 12, accepted)
ramp step   6: up U = 2.2500 eV  F+E_penalty+E_count = -331600.14287900 eV  (n_scf = 12, accepted)
ramp step   7: up U = 2.5300 eV  F+E_penalty+E_count = -331600.00452879 eV  (n_scf = 11, accepted)

The routes to the ground state at that U, polymorph S14. Each is named for its start, which the run is free to leave. The fillings tried have the nominal charge's count of electrons, or one within an electron of it. Where none of them beat the state that the search began with, an element's lowest filling is that state's
route                          E (eV)         gap (eV)  moments (μB)
lowest of all                  -331600.00453  0.973     Mn +4.61,+4.61,+4.62,+4.61
each element's lowest filling  -331600.00453  0.973     Mn +4.61,+4.61,+4.62,+4.61
Our code's search              -331600.00453  0.973     Mn +4.61,+4.61,+4.62,+4.61
U-ramping                      -331600.00453  0.973     Mn +4.61,+4.61,+4.62,+4.61

The state that goes on, after relaxation of the cell and atoms in r²SCAN+U+D4, polymorph S14
state      atoms  volume (Å³ an atom)  space group  E (eV)         gap (eV)  moments (μB)
filling 1  48     36.699               P1           -331605.98823  1.056     Mn +4.63,+4.63,+4.64,+4.63

The primitive cell to which the supercells and wavevectors below refer, and its spins, polymorph S14
a =   4.5035   0.0009  -0.0006  (Å; length 4.504)
b =   0.0465  17.5626  -0.0167  (Å; length 17.563)
c =   0.2106   3.3582  22.2687  (Å; length 22.521)
element  fractional position   moment (μB)
Mn       0.7835 0.5115 0.6277  +4.63
Mn       0.2815 0.7103 0.6325  +4.63
Mn       0.8217 0.4794 0.1177  +4.64
Mn       0.3036 0.6793 0.1293  +4.63

Collinear spin orders in r²SCAN+U, polymorph S14: the lowest 14 of 28, each against parallel spins in its own supercell (rows of the matrix on the primitive cell)
supercell    spins     above parallel (meV a primitive cell)  gap (eV)
100/010/001  uudd      -0.134                                 1.06
100/010/002  uudddduu  -0.045                                 1.06
100/010/002  uuuudddd  -0.045                                 1.06
101/010/002  udddduuu  0.804                                  1.08
101/010/002  uduududd  0.805                                  1.08
101/010/002  udduduud  0.855                                  1.09
101/010/002  ududdudu  0.872                                  1.08
101/010/002  uudddduu  0.906                                  1.08
110/020/001  udduduud  0.909                                  1.09
101/010/002  uuuudddd  0.924                                  1.08
101/010/002  uuuddddu  0.970                                  1.08
101/010/002  uududdud  0.978                                  1.08
110/020/001  ududdudu  1.008                                  1.09
110/020/001  uudddduu  1.090                                  1.09

The order that is called the lowest from here on, polymorph S14
uudd in 100/010/001

Heisenberg fit, E = −Σ J s·s′ over pairs of unit spins within 13.5 Å, polymorph S14: 28 orders, rms energy 6.141 meV, rms miss of an order that is left out 0.109 meV
pair   distance (Å)  pairs a cell  J (meV)         error (meV)
Mn–Mn  4.17–4.25     4             1.537           0.042
Mn–Mn  4.50–4.50     4             -0.643          0.004
Mn–Mn  7.57–7.70     4             not determined
Mn–Mn  9.01–9.01     4             not determined
Mn–Mn  10.97–11.12   2             not determined
Mn–Mn  11.25–11.43   5             -0.005          0.006
Mn–Mn  11.58–11.75   3             not determined
Mn–Mn  11.79–11.96   5             not determined
Mn–Mn  12.08–12.26   2             not determined
Mn–Mn  12.28–12.45   5             -0.002          0.005
Mn–Mn  12.84–13.02   2             not determined
Mn–Mn  13.04–13.12   4             -0.001          0.007

Our DFT code, HSE06, polymorph S14, the lowest order, run in supercell 100/010/002
Crystal: 96 atoms, lattice volume = 3523.139 Å³
Magnetization: 0.0000 μB (796.0000 up, 796.0000 down)
Absolute magnetization: 40.2445 μB (∫|ρ↑−ρ↓|, with the PAW one-centre terms)
E sigma→0 (E₀):  -662257.667465 eV

Our DFT code, HSE06, polymorph S14, a rival (uudddduu in 100/010/002), run in supercell 100/010/002
Crystal: 96 atoms, lattice volume = 3523.139 Å³
Magnetization: 0.0000 μB (796.0000 up, 796.0000 down)
Absolute magnetization: 40.2529 μB (∫|ρ↑−ρ↓|, with the PAW one-centre terms)
E sigma→0 (E₀):  -662257.667361 eV

That rival above the lowest order, polymorph S14. It is the closest among the orders that fit one supercell with the lowest, kept their moments before the hybrid and differ from it in the fitted pairs' alignments. The hybrid's difference is rounded to a hundredth of a meV
functional  meV a primitive cell
r²SCAN+U    0.089
HSE06       0.050

Classical Monte Carlo on the fitted couplings, without anisotropy, polymorph S14. Those that aren't determined keep the damped fit's own values. The order parameter m is the root of the spins' share in their strongest wavevector, and the other columns are the largest cell's. χ is from the net moment's mean square with nothing subtracted, so in a cell with a net moment it grows with the cell
T (K)  m, 384 spins  m, 1152 spins  m, 3744 spins  C (k_B a spin)  χ (μB/T a spin)  net moment / saturation  wavevector
0.342  0.537         0.441          0.280          1.01            1.45             0.005                    0.308 0.667 0
0.453  0.429         0.445          0.266          1.10            1.54             0.006                    0.308 0.167 0
0.602  0.359         0.364          0.195          1.48            1.42             0.006                    0.308 0.167 0
0.798  0.354         0.295          0.154          1.12            1.64             0.008                    0.308 0 0.167
1.06   0.306         0.231          0.128          1.29            2.06             0.010                    0.308 0.167 0.333
1.41   0.278         0.194          0.113          0.99            2.23             0.012                    0.269 0.167 0.167

Peaks in that Monte Carlo, polymorph S14
spins  peak of m's variance (K)  maximum of smoothed C (K)  its height (k_B a spin)
384    0.73                      0.987                      1.22
1152   0.45                      1.06                       1.35
3744   0.45                      0.646                      1.32
peak of m's variance for 8 sets of couplings drawn from the fit's errors, each cooled through half as many temperatures, 384 spins (K): 0.4, 0.39, 0.9, 0.88, 0.8, 0.53, 0.4, 0.82
their standard deviation (K): 0.23
m at the lowest temperature (0.342 K), from the smallest cell to the largest: 0.537, 0.441, 0.280
the largest cell's strongest wavevector at the 4 temperatures below the peak: 0.308 0.167 0 at 2; 0.308 0.667 0 at 1; 0.308 0.833 0 at 1
its highest m there: 0.298, too low to establish an order with one wavevector

The lowest order after its own relaxation in r²SCAN+U+D4, polymorph S14
state         atoms  volume (Å³ an atom)  space group  E (eV)         gap (eV)  moments (μB)
lowest order  48     36.699               P1           -331605.98832  1.059     Mn +4.63,+4.63,-4.64,-4.63



Our DFT code, the lowest of the runs with spin–orbit coupling, polymorph S14. Fully relativistic potentials give this energy a zero of its own
Magnetization: |M| = 0.0004 μB,  M = (-0.0004, -0.0001, +0.0001) μB
E sigma→0 (E₀):  -331132.470350 eV
--- Hubbard shell moments (per corrected site; Tr N in electrons; μ in μ_B) ---
  shell 0 (Mn): Tr N=5.2355  μ_S=(+0.0697, +2.2672, +4.1676)  μ_L=(-0.0003, +0.0096, +0.0166)  μ=(+0.0694, +2.2768, +4.1842)
  shell 1 (Mn): Tr N=5.2358  μ_S=(+0.0698, +2.2671, +4.1674)  μ_L=(+0.0008, +0.0097, +0.0165)  μ=(+0.0706, +2.2768, +4.1839)
  shell 2 (Mn): Tr N=5.2323  μ_S=(-0.0698, -2.2693, -4.1716)  μ_L=(+0.0001, -0.0095, -0.0161)  μ=(-0.0697, -2.2788, -4.1877)
  shell 3 (Mn): Tr N=5.2350  μ_S=(-0.0698, -2.2674, -4.1681)  μ_L=(-0.0008, -0.0094, -0.0165)  μ=(-0.0706, -2.2769, -4.1846)

Our DFT code, high-frequency dielectric tensor by linear response in HSE06, polymorph S14, and the hybrid's share of exact exchange
  4.404    0.015    0.031
  0.015    6.617    0.137
  0.031    0.137    4.097
3 / trace = 3 / 15.118 = 0.198
Our DFT code warned that the k-mesh looks too coarse for this response.

On the structure relaxed in r2SCAN+EpsX+D4, polymorph S14 (48 atoms, P1, 36.394 Å³ an atom). The gaps are between the points of a coarse k-mesh, and so are upper limits
method and order                E (eV)         gap (eV)  net moment (μB)  moments (μB)
r2SCAN+EpsX+D4, lowest order    -331606.94372  2.333     0.0              Mn +4.62,+4.62,-4.63,-4.62
r2SCAN+EpsX+D4, parallel spins  -331606.94363  2.32      20.0             Mn +4.62,+4.62,+4.63,+4.62
HSE06+D4, lowest order          -331144.35944  1.767     0.0              Mn +4.59,+4.59,-4.60,-4.59

The lowest order's own cell after that relaxation, and its moments over 0.3 μB, polymorph S14
a =   4.4859   0.0014   0.0013  (Å; length 4.486)
b =   0.0483  17.4986   0.0191  (Å; length 17.499)
c =   0.2197   3.3912  22.2589  (Å; length 22.517)
element  fractional position   moment (μB)
Mn       0.7789 0.5110 0.6271  +4.62
Mn       0.2788 0.7096 0.6332  +4.62
Mn       0.8216 0.4802 0.1168  -4.63
Mn       0.3021 0.6794 0.1293  -4.62

### Limits

An order is the lowest only among the collinear ones that were tried, and on the one state of the open shells that they started from. Any temperature is for classical spins with fitted couplings. For an open f shell that isn't half filled, those leave out the shell's large anisotropy, and the temperature is no prediction.

## Charges and bonding of SrMnAg2I8 in polymorph S14

It is one ordered structure, in space group P1.

Bader's analysis divides space at the surfaces across which the electron density has no gradient, so that each nucleus has a basin. The basins were found in the density of all electrons, rebuilt from the projector-augmented waves, with the weights of Yu and Trinkle in critic2. The smooth valence density was then added up in them, since a grid can't resolve the cusps at the nuclei.

The cell has 48 atoms, and these vectors in Å, which fix the axes x, y and z and all fractional coordinates: a₁ = (4.4294, 0.0019, 0.0008); a₂ = (0.0498, 17.5502, 0.0085); a₃ = (0.2152, 3.3877, 22.1978). The density is that of r²SCAN+rVV10 in VASP at 600 eV, on a 5×2×1 mesh of k-points, and is tabulated on a grid of 80×300×384 points. A Hubbard U − J of 1.8 eV on the d shell of Mn is added, as calculated in VASP for this composition, chosen within the range tried to match HSE06's moment, and the structure is kept as it was relaxed, without a U and with the relaxation's own spins. The spins are in the lowest collinear order that was found for a cell of 48 atoms, with opposed sublattices.

```
       N       E                     dE             d eps       ncg     rms          rms(c)
DAV:   1     0.671865445426E+04    0.67187E+04   -0.22699E+05  7890   0.175E+03
DAV:   2     0.229563057162E+03   -0.64891E+04   -0.62296E+04 10530   0.847E+02
DAV:   3    -0.102693086238E+04   -0.12565E+04   -0.11907E+04 13680   0.386E+02
DAV:   4    -0.122177708426E+04   -0.19485E+03   -0.17852E+03 12810   0.122E+02
DAV:   5    -0.126417615593E+04   -0.42399E+02   -0.38856E+02 13680   0.613E+01
DAV:   6    -0.127558701710E+04   -0.11411E+02   -0.10913E+02 12885   0.235E+01    0.582E+01
DAV:   7    -0.110118569601E+04    0.17440E+03   -0.43582E+02 11775   0.110E+02    0.427E+01
DAV:   8    -0.110033474656E+04    0.85095E+00   -0.13549E+02 12780   0.109E+02    0.330E+01
DAV:   9    -0.110269630822E+04   -0.23616E+01   -0.13303E+01 12240   0.172E+01    0.266E+01
DAV:  10    -0.110537110872E+04   -0.26748E+01   -0.55779E+00 12345   0.359E+01    0.157E+01
DAV:  11    -0.110499348630E+04    0.37762E+00   -0.88489E+00 12195   0.451E+01    0.945E+00
DAV:  12    -0.110552637136E+04   -0.53289E+00   -0.33880E+00 12150   0.136E+01    0.670E+00
DAV:  13    -0.110555803810E+04   -0.31667E-01   -0.36821E-01 13410   0.239E+00    0.665E+00
DAV:  14    -0.110556583876E+04   -0.78007E-02   -0.19301E-02 12525   0.643E-01    0.666E+00
DAV:  15    -0.110556095234E+04    0.48864E-02   -0.37818E-02 10755   0.280E+00    0.639E+00
DAV:  16    -0.110610106935E+04   -0.54012E+00   -0.16018E+00 10920   0.121E+01    0.749E+00
DAV:  17    -0.110574465246E+04    0.35642E+00   -0.93279E-01 11130   0.136E+01    0.542E+00
DAV:  18    -0.110566995324E+04    0.74699E-01   -0.38175E-01 12660   0.364E+00    0.401E+00
DAV:  19    -0.110566388425E+04    0.60690E-02   -0.74686E-02 13245   0.110E+00    0.320E+00
DAV:  20    -0.110562874516E+04    0.35139E-01   -0.30782E-02 11835   0.266E+00    0.226E+00
DAV:  21    -0.110560212770E+04    0.26617E-01   -0.16830E-01 12210   0.438E+00    0.361E-01
DAV:  22    -0.110560655063E+04   -0.44229E-02   -0.62953E-02 11190   0.799E-01    0.448E-01
DAV:  23    -0.110560515821E+04    0.13924E-02   -0.62775E-03 12510   0.815E-01    0.560E-01
DAV:  24    -0.110560537361E+04   -0.21541E-03   -0.60797E-03 12630   0.418E-01    0.694E-01
DAV:  25    -0.110560446641E+04    0.90720E-03   -0.81790E-04 12390   0.222E-01    0.511E-01
DAV:  26    -0.110560359033E+04    0.87608E-03   -0.45122E-03 12285   0.617E-01    0.103E-01
DAV:  27    -0.110560382619E+04   -0.23586E-03   -0.21136E-03 12585   0.152E-01    0.127E-01
DAV:  28    -0.110560378757E+04    0.38620E-04   -0.78303E-05  7695   0.131E-01    0.626E-02
DAV:  29    -0.110560382863E+04   -0.41057E-04   -0.44115E-04 10695   0.122E-01    0.813E-02
DAV:  30    -0.110560384194E+04   -0.13308E-04   -0.62888E-05  7125   0.462E-02
   1 F= -.11056038E+04 E0= -.11056038E+04  d E =-.444474E-24  mag=    -0.0000
```

This is critic2's table, with the atoms in order of atomic number. Volumes are in bohr³, each of 0.14818 Å³. The last column has the valence electrons in each basin, and the columns cp, ncp and mult, which label the sites, aren't used. Nor are Pop and Lap, the sums of the whole density and its Laplacian, which the cusps spoil.

```
* Integrated atomic properties
# Integrable properties 1 to 4
# Id   cp   ncp   Name  Z   mult     Volume            Pop             Lap          electrons
  1    1    1      Mn   25  --   9.34182302E+01  2.32246969E+01 -1.41752261E-01  1.37893563E+01
  2    2    2      Mn   25  --   9.33156824E+01  2.35220659E+01 -1.16697708E-01  1.37889971E+01
  3    3    3      Mn   25  --   9.37626832E+01  2.32206485E+01 -2.20716287E-01  1.37853454E+01
  4    4    4      Mn   25  --   9.32981658E+01  2.28882569E+01 -1.13592238E-01  1.37886897E+01
  5    5    5      Sr   38  --   1.37707213E+02  3.62511023E+01 -3.88422889E-02  8.46177014E+00
  6    6    6      Sr   38  --   1.37539906E+02  3.49663779E+01 -2.70316770E-02  8.46274027E+00
  7    7    7      Sr   38  --   1.38031726E+02  4.00843510E+01  3.39320003E-01  8.46047115E+00
  8    8    8      Sr   38  --   1.38387468E+02  3.53783509E+01 -3.68974385E-01  8.46089877E+00
  9    9    9      Ag   47  --   1.61789765E+02  4.57555036E+01 -7.76782134E-01  1.86669625E+01
  10   10   10     Ag   47  --   1.48072448E+02  4.52713028E+01 -4.84188784E-01  1.86294525E+01
  11   11   11     Ag   47  --   1.46937556E+02  4.51671993E+01 -8.10093179E-02  1.86114797E+01
  12   12   12     Ag   47  --   1.53629867E+02  4.50119631E+01  1.75134716E-02  1.86515653E+01
  13   13   13     Ag   47  --   1.66166697E+02  4.52565994E+01  3.23760094E-01  1.86541847E+01
  14   14   14     Ag   47  --   1.66400370E+02  4.51574093E+01  1.91616299E-01  1.86549742E+01
  15   15   15     Ag   47  --   1.53268932E+02  4.53669676E+01 -1.63189401E-02  1.86414485E+01
  16   16   16     Ag   47  --   1.52522600E+02  4.52565845E+01  4.38551270E-02  1.86434099E+01
  17   17   17     I    53  --   3.04847195E+02  5.19896023E+01 -3.09744504E-01  7.61603760E+00
  18   18   18     I    53  --   2.99570668E+02  5.19554189E+01  8.91700559E-01  7.61989995E+00
  19   19   19     I    53  --   3.08304718E+02  5.20225403E+01 -9.75185537E-02  6.97525506E+00
  20   20   20     I    53  --   2.98595209E+02  5.17887964E+01  7.41970710E-02  7.61124209E+00
  21   21   21     I    53  --   3.24905314E+02  5.21413477E+01  3.60068345E-01  7.68668747E+00
  22   22   22     I    53  --   2.94791682E+02  5.27265260E+01  1.57804577E-01  7.60054486E+00
  23   23   23     I    53  --   2.81214482E+02  5.17987123E+01 -4.06173764E-01  7.11510885E+00
  24   24   24     I    53  --   3.09580650E+02  5.33753542E+01 -1.67718093E-01  7.62124300E+00
  25   25   25     I    53  --   3.08999952E+02  5.19588029E+01  2.66444700E-01  7.60327999E+00
  26   26   26     I    53  --   3.01917572E+02  5.20044550E+01 -9.24884874E-03  7.60256620E+00
  27   27   27     I    53  --   2.75033620E+02  5.14765610E+01 -2.36672698E-02  7.09528862E+00
  28   28   28     I    53  --   2.71103644E+02  5.41859855E+01  1.23141755E-01  7.32707519E+00
  29   29   29     I    53  --   2.92310930E+02  5.19399407E+01 -2.55818291E-02  7.59297212E+00
  30   30   30     I    53  --   3.22472209E+02  5.25794028E+01 -7.39895809E-03  7.69045274E+00
  31   31   31     I    53  --   2.73924240E+02  5.92197574E+01  4.50160237E-01  7.16762995E+00
  32   32   32     I    53  --   2.66915847E+02  5.12875906E+01  1.24000960E-01  6.96564616E+00
  33   33   33     I    53  --   3.08335274E+02  5.20715211E+01 -4.74399013E-01  7.62216106E+00
  34   34   34     I    53  --   2.97344633E+02  5.26415754E+01 -8.28473171E-01  7.61690749E+00
  35   35   35     I    53  --   2.94585631E+02  5.57392471E+01  3.24137581E-01  7.09812905E+00
  36   36   36     I    53  --   3.03152432E+02  5.23142133E+01 -5.35631587E-01  7.65431475E+00
  37   37   37     I    53  --   3.23666058E+02  6.27400913E+01  9.29548699E-01  7.69376764E+00
  38   38   38     I    53  --   3.04508635E+02  5.19635460E+01 -3.98560428E-01  7.60965478E+00
  39   39   39     I    53  --   2.71133932E+02  5.14786718E+01  1.25943495E-01  6.97740423E+00
  40   40   40     I    53  --   2.81768411E+02  5.22194082E+01 -5.81969517E-01  7.61031431E+00
  41   41   41     I    53  --   3.04415227E+02  5.22973632E+01  1.57399403E-01  7.60461782E+00
  42   42   42     I    53  --   3.04098118E+02  5.19275157E+01  3.48103314E-01  7.60724155E+00
  43   43   43     I    53  --   2.93228198E+02  5.13887719E+01 -9.99713048E-02  7.10057533E+00
  44   44   44     I    53  --   2.79828016E+02  5.28621693E+01  3.89965485E-01  7.24960682E+00
  45   45   45     I    53  --   2.95233812E+02  5.20645417E+01  2.50006897E-01  7.59553067E+00
  46   46   46     I    53  --   3.25593582E+02  5.23683305E+01  2.91012278E-01  7.69132256E+00
  47   47   47     I    53  --   2.79327650E+02  5.17422256E+01  2.32029057E-01  7.25001563E+00
  48   48   48     I    53  --   2.68978259E+02  5.18018703E+01 -5.97665474E-02  6.97576176E+00
------------------------------------------------------------------------------------------------
  Sum                            1.16439351E+04  2.29185124E+03  5.54432195E-12  4.76000002E+02
```

critic2 took 20.3 s, reading the grids included, with 16 threads (Intel(R) Xeon(R) Processor).

The basins hold 476.000 of the cell's 476 valence electrons, and fill 1725.45 of its 1725.45 Å³. An atom's charge is the valence count that the calculation gives it, less the electrons N in its basin. Its radius is that of a sphere of the basin's volume.

The moments are sums of VASP's spin density in soft-edged spheres round the atoms, as large as can be without overlapping (radii Mn 1.26 Å). They miss the spin between the spheres, so they can lie below VASP's projected moments.

| Site | Atoms | Fractional position | Valence | N | Charge (e) | Volume (Å³) | Radius (Å) | Moment in a sphere (μB) |
| --- | --- | --- | --- | --- | --- | --- | --- | --- |
| Sr1 | 1 | 0.308 0.271 0.619 | 10 | 8.462 | +1.538 | 20.41 | 1.70 | 0.00 |
| Sr2 | 1 | 0.808 0.956 0.634 | 10 | 8.463 | +1.537 | 20.38 | 1.69 | 0.00 |
| Sr3 | 1 | 0.328 0.233 0.120 | 10 | 8.460 | +1.540 | 20.45 | 1.70 | 0.00 |
| Sr4 | 1 | 0.829 0.924 0.136 | 10 | 8.461 | +1.539 | 20.51 | 1.70 | 0.00 |
| Mn1 | 1 | 0.783 0.512 0.628 | 15 | 13.789 | +1.211 | 13.84 | 1.49 | +4.60 |
| Mn2 | 1 | 0.281 0.711 0.633 | 15 | 13.789 | +1.211 | 13.83 | 1.49 | +4.60 |
| Mn3 | 1 | 0.825 0.479 0.118 | 15 | 13.785 | +1.215 | 13.89 | 1.49 | -4.60 |
| Mn4 | 1 | 0.305 0.678 0.129 | 15 | 13.789 | +1.211 | 13.83 | 1.49 | -4.60 |
| Ag1 | 1 | 0.829 0.156 0.812 | 19 | 18.667 | +0.333 | 23.97 | 1.79 | 0.00 |
| Ag2 | 1 | 0.534 0.119 0.945 | 19 | 18.630 | +0.370 | 21.94 | 1.74 | 0.00 |
| Ag3 | 1 | 0.469 0.360 0.936 | 19 | 18.611 | +0.389 | 21.77 | 1.73 | 0.00 |
| Ag4 | 1 | 0.078 0.818 0.803 | 19 | 18.652 | +0.348 | 22.77 | 1.76 | 0.00 |
| Ag5 | 1 | 0.994 0.123 0.310 | 19 | 18.654 | +0.346 | 24.62 | 1.80 | 0.00 |
| Ag6 | 1 | 0.480 0.069 0.445 | 19 | 18.655 | +0.345 | 24.66 | 1.81 | 0.00 |
| Ag7 | 1 | 0.585 0.412 0.451 | 19 | 18.641 | +0.359 | 22.71 | 1.76 | 0.00 |
| Ag8 | 1 | 0.095 0.780 0.304 | 19 | 18.643 | +0.357 | 22.60 | 1.75 | 0.00 |
| I1 | 1 | 0.310 0.955 0.742 | 7 | 7.616 | -0.616 | 45.17 | 2.21 | 0.00 |
| I2 | 1 | 0.805 0.144 0.691 | 7 | 7.620 | -0.620 | 44.39 | 2.20 | 0.00 |
| I3 | 1 | 0.734 0.577 0.875 | 7 | 6.975 | +0.025 | 45.69 | 2.22 | 0.00 |
| I4 | 1 | 0.308 0.082 0.561 | 7 | 7.611 | -0.611 | 44.25 | 2.19 | 0.00 |
| I5 | 1 | 0.800 0.365 0.695 | 7 | 7.687 | -0.687 | 48.15 | 2.26 | +0.02 |
| I6 | 1 | 0.302 0.469 0.549 | 7 | 7.601 | -0.601 | 43.68 | 2.18 | +0.03 |
| I7 | 1 | 0.970 0.430 0.861 | 7 | 7.115 | -0.115 | 41.67 | 2.15 | 0.00 |
| I8 | 1 | 0.816 0.273 0.511 | 7 | 7.621 | -0.621 | 45.88 | 2.22 | 0.00 |
| I9 | 1 | 0.289 0.561 0.702 | 7 | 7.603 | -0.603 | 45.79 | 2.22 | +0.05 |
| I10 | 1 | 0.798 0.662 0.559 | 7 | 7.603 | -0.603 | 44.74 | 2.20 | +0.05 |
| I11 | 1 | 0.392 0.722 0.896 | 7 | 7.095 | -0.095 | 40.76 | 2.13 | 0.00 |
| I12 | 1 | 0.327 0.237 0.852 | 7 | 7.327 | -0.327 | 40.17 | 2.12 | 0.00 |
| I13 | 1 | 0.792 0.757 0.709 | 7 | 7.593 | -0.593 | 43.32 | 2.18 | +0.03 |
| I14 | 1 | 0.306 0.857 0.563 | 7 | 7.691 | -0.691 | 47.79 | 2.25 | +0.02 |
| I15 | 1 | 0.990 0.024 0.899 | 7 | 7.168 | -0.168 | 40.59 | 2.13 | 0.00 |
| I16 | 1 | 0.718 0.871 0.900 | 7 | 6.966 | +0.034 | 39.55 | 2.11 | 0.00 |
| I17 | 1 | 0.327 0.919 0.244 | 7 | 7.622 | -0.622 | 45.69 | 2.22 | 0.00 |
| I18 | 1 | 0.824 0.109 0.195 | 7 | 7.617 | -0.617 | 44.06 | 2.19 | 0.00 |
| I19 | 1 | 0.927 0.516 0.365 | 7 | 7.098 | -0.098 | 43.65 | 2.18 | 0.00 |
| I20 | 1 | 0.340 0.051 0.062 | 7 | 7.654 | -0.654 | 44.92 | 2.21 | 0.00 |
| I21 | 1 | 0.824 0.333 0.190 | 7 | 7.694 | -0.694 | 47.96 | 2.25 | -0.02 |
| I22 | 1 | 0.333 0.434 0.043 | 7 | 7.610 | -0.610 | 45.12 | 2.21 | -0.03 |
| I23 | 1 | 0.206 0.371 0.354 | 7 | 6.977 | +0.023 | 40.18 | 2.12 | 0.00 |
| I24 | 1 | 0.834 0.242 0.008 | 7 | 7.610 | -0.610 | 41.75 | 2.15 | 0.00 |
| I25 | 1 | 0.324 0.527 0.194 | 7 | 7.605 | -0.605 | 45.11 | 2.21 | -0.05 |
| I26 | 1 | 0.823 0.632 0.054 | 7 | 7.607 | -0.607 | 45.06 | 2.21 | -0.05 |
| I27 | 1 | 0.428 0.675 0.390 | 7 | 7.101 | -0.101 | 43.45 | 2.18 | 0.00 |
| I28 | 1 | 0.463 0.204 0.353 | 7 | 7.250 | -0.250 | 41.47 | 2.15 | 0.00 |
| I29 | 1 | 0.817 0.721 0.208 | 7 | 7.596 | -0.596 | 43.75 | 2.19 | -0.03 |
| I30 | 1 | 0.324 0.827 0.064 | 7 | 7.691 | -0.691 | 48.25 | 2.26 | -0.01 |
| I31 | 1 | 0.956 0.987 0.402 | 7 | 7.250 | -0.250 | 41.39 | 2.15 | 0.00 |
| I32 | 1 | 0.704 0.821 0.401 | 7 | 6.976 | +0.024 | 39.86 | 2.12 | 0.00 |

For an error bar the charges were found again in r²SCAN+U with lighter settings: 500 eV, a 2×1×1 mesh, a grid of 64×250×320 points and no rVV10.

```
* Integrated atomic properties
# Integrable properties 1 to 4
# Id   cp   ncp   Name  Z   mult     Volume            Pop             Lap          electrons
  1    1    1      Mn   25  --   9.28373173E+01  3.34649089E+01 -2.64776361E-01  1.37747193E+01
  2    2    2      Mn   25  --   9.27073337E+01  2.30561980E+01 -2.35906295E-01  1.37737837E+01
  3    3    3      Mn   25  --   9.31267911E+01  2.43662984E+01 -2.74386639E-01  1.37697179E+01
  4    4    4      Mn   25  --   9.26875875E+01  2.24239460E+01 -9.16924681E-02  1.37734252E+01
  5    5    5      Sr   38  --   1.37579069E+02  3.51368237E+01  4.02109089E-03  8.45562180E+00
  6    6    6      Sr   38  --   1.37433129E+02  3.73457381E+01 -4.01239344E-01  8.45674862E+00
  7    7    7      Sr   38  --   1.37928958E+02  3.49375400E+01  2.67305417E-01  8.45446678E+00
  8    8    8      Sr   38  --   1.38260841E+02  3.55362102E+01 -3.44492737E-01  8.45482944E+00
  9    9    9      Ag   47  --   1.61702533E+02  5.86182213E+01 -3.00349669E+00  1.86558038E+01
  10   10   10     Ag   47  --   1.48276827E+02  4.55741424E+01 -2.01966107E-01  1.86260333E+01
  11   11   11     Ag   47  --   1.46710231E+02  4.55951816E+01  1.25689465E-01  1.86027475E+01
  12   12   12     Ag   47  --   1.53825542E+02  4.53200110E+01  2.83777099E-01  1.86488648E+01
  13   13   13     Ag   47  --   1.66101161E+02  4.49379280E+01  6.72430602E-01  1.86434010E+01
  14   14   14     Ag   47  --   1.66347424E+02  4.48973352E+01 -8.96770872E-02  1.86445140E+01
  15   15   15     Ag   47  --   1.53463077E+02  4.51243546E+01 -1.69210113E-01  1.86391700E+01
  16   16   16     Ag   47  --   1.52694507E+02  4.75290813E+01  1.24144320E-01  1.86408599E+01
  17   17   17     I    53  --   3.04756572E+02  5.21604714E+01  3.24228167E-01  7.61787429E+00
  18   18   18     I    53  --   2.99481730E+02  5.19952553E+01  2.54050080E+00  7.62235417E+00
  19   19   19     I    53  --   3.08127002E+02  5.22042519E+01 -1.37079374E+00  6.96884112E+00
  20   20   20     I    53  --   2.98488695E+02  5.09980858E+01  1.94964423E-01  7.61352354E+00
  21   21   21     I    53  --   3.25029532E+02  5.18603420E+01  9.08112085E-01  7.68716113E+00
  22   22   22     I    53  --   2.94993044E+02  5.20380537E+01  9.71004434E-02  7.60887938E+00
  23   23   23     I    53  --   2.81197860E+02  5.11143274E+01 -8.09930508E-01  7.11977886E+00
  24   24   24     I    53  --   3.09457800E+02  5.14498748E+01 -2.26224398E-01  7.62290339E+00
  25   25   25     I    53  --   3.09290269E+02  5.12279113E+01  8.60839143E-02  7.60950826E+00
  26   26   26     I    53  --   3.02134007E+02  5.24121358E+01  3.17814390E-01  7.60894217E+00
  27   27   27     I    53  --   2.75387791E+02  5.12313314E+01 -3.82532697E-01  7.10515571E+00
  28   28   28     I    53  --   2.71770886E+02  5.19780092E+01  1.52601928E-01  7.35146336E+00
  29   29   29     I    53  --   2.92548991E+02  5.28891774E+01  4.04415020E-01  7.60243571E+00
  30   30   30     I    53  --   3.22463319E+02  5.23112523E+01 -5.65297059E-01  7.69160694E+00
  31   31   31     I    53  --   2.73954668E+02  5.12592538E+01  1.90385149E-01  7.17020830E+00
  32   32   32     I    53  --   2.66595804E+02  5.28093774E+01 -7.91262114E-02  6.95720664E+00
  33   33   33     I    53  --   3.08215604E+02  5.34870505E+01  1.46687269E+00  7.62385365E+00
  34   34   34     I    53  --   2.97246497E+02  5.17901904E+01 -1.29649230E+00  7.61924169E+00
  35   35   35     I    53  --   2.94763299E+02  5.26140586E+01 -1.08228116E-01  7.10234262E+00
  36   36   36     I    53  --   3.03095394E+02  5.41003895E+01 -8.78017213E-01  7.65518253E+00
  37   37   37     I    53  --   3.23677321E+02  5.29551111E+01  2.71029536E-01  7.69537057E+00
  38   38   38     I    53  --   3.04771615E+02  5.12980865E+01  3.80302689E-01  7.61691849E+00
  39   39   39     I    53  --   2.70860001E+02  5.16081776E+01 -1.35463391E-01  6.97114052E+00
  40   40   40     I    53  --   2.81745620E+02  5.08920647E+01  1.86447015E-01  7.61591616E+00
  41   41   41     I    53  --   3.04641508E+02  5.23319873E+01  3.06660637E-02  7.61090954E+00
  42   42   42     I    53  --   3.04330784E+02  5.26090303E+01  1.47984457E+00  7.61396958E+00
  43   43   43     I    53  --   2.93410939E+02  5.13635045E+01 -1.66163506E-01  7.10459531E+00
  44   44   44     I    53  --   2.80284293E+02  5.24739169E+01  5.12598686E-01  7.26551425E+00
  45   45   45     I    53  --   2.95462801E+02  5.16297920E+01  5.74976958E-01  7.60461944E+00
  46   46   46     I    53  --   3.25580298E+02  5.13373867E+01  1.42031385E-01  7.69271849E+00
  47   47   47     I    53  --   2.79782538E+02  5.14311311E+01 -4.29587481E-01  7.26559936E+00
  48   48   48     I    53  --   2.68706304E+02  5.28118889E+01 -2.13643441E-01  6.96956038E+00
------------------------------------------------------------------------------------------------
  Sum                            1.16439351E+04  2.28853680E+03 -2.06555884E-11  4.76000003E+02
```

critic2 took 13.9 s, reading the grids included, with 16 threads (Intel(R) Xeon(R) Processor).

The error bar is the size of the change in each element's mean. It covers the settings, but neither the functional nor the choice of how to divide space.

| Element | First run (e) | Lighter settings (e) | ± |
| --- | --- | --- | --- |
| Sr | +1.539 | +1.545 | 0.006 |
| Mn | +1.212 | +1.227 | 0.015 |
| Ag | +0.356 | +0.362 | 0.007 |
| I | -0.433 | -0.437 | 0.004 |

Hirshfeld's rule divides space otherwise. It shares the density at each point among the atoms in proportion to their free, neutral densities, and usually gives smaller charges. Here it was applied to the smooth valence density of the first run.

```
* Integrated atomic properties
# Integrable properties 1 to 4
# Id   cp   ncp   Name  Z   mult     Volume            Pop             Lap          electrons
  1    1    1      Mn   25  --   1.67341685E+02  2.42666491E+01  1.16701516E+00  1.47825242E+01
  2    2    2      Mn   25  --   1.67169558E+02  2.45640413E+01  1.16841535E+00  1.47821293E+01
  3    3    3      Mn   25  --   1.69029581E+02  2.42640108E+01  1.18156348E+00  1.47807617E+01
  4    4    4      Mn   25  --   1.67279185E+02  2.39320222E+01  1.17353089E+00  1.47834490E+01
  5    5    5      Sr   38  --   2.73753046E+02  3.76185290E+01  2.35779701E+00  9.77420319E+00
  6    6    6      Sr   38  --   2.72067757E+02  3.63347056E+01  2.36072601E+00  9.77591809E+00
  7    7    7      Sr   38  --   2.71066983E+02  4.14499994E+01  2.35904421E+00  9.77171634E+00
  8    8    8      Sr   38  --   2.78392013E+02  3.67408419E+01  2.34644365E+00  9.76857611E+00
  9    9    9      Ag   47  --   1.83915936E+02  4.59681284E+01 -3.04528783E-01  1.88549862E+01
  10   10   10     Ag   47  --   1.69545550E+02  4.55088471E+01 -2.07072924E-01  1.88444472E+01
  11   11   11     Ag   47  --   1.72815657E+02  4.54223531E+01 -1.72119999E-01  1.88440117E+01
  12   12   12     Ag   47  --   1.75978295E+02  4.52412062E+01 -2.89386297E-01  1.88555835E+01
  13   13   13     Ag   47  --   1.88606036E+02  4.54707915E+01 -2.89911627E-01  1.88444548E+01
  14   14   14     Ag   47  --   1.88898018E+02  4.53714873E+01 -2.92691032E-01  1.88450754E+01
  15   15   15     Ag   47  --   1.76906359E+02  4.56053875E+01 -2.55943897E-01  1.88553533E+01
  16   16   16     Ag   47  --   1.75792331E+02  4.54937661E+01 -2.64930142E-01  1.88558120E+01
  17   17   17     I    53  --   2.61282317E+02  5.15270911E+01 -5.60600076E-01  7.17781384E+00
  18   18   18     I    53  --   2.49130965E+02  5.14406204E+01 -6.77443435E-01  7.13099077E+00
  19   19   19     I    53  --   3.04255003E+02  5.20610351E+01  8.90526400E-03  7.01389951E+00
  20   20   20     I    53  --   2.49117852E+02  5.12791513E+01 -6.61890751E-01  7.12753989E+00
  21   21   21     I    53  --   2.72833025E+02  5.15727993E+01 -8.03879556E-01  7.14427420E+00
  22   22   22     I    53  --   2.51856765E+02  5.22222397E+01 -5.56925966E-01  7.12073294E+00
  23   23   23     I    53  --   2.73009549E+02  5.16806714E+01  7.59440793E-02  7.00678338E+00
  24   24   24     I    53  --   2.64619075E+02  5.29090483E+01 -5.72046795E-01  7.17877643E+00
  25   25   25     I    53  --   2.72771376E+02  5.14362550E+01 -5.89796904E-01  7.10467556E+00
  26   26   26     I    53  --   2.66850023E+02  5.14805444E+01 -5.86873066E-01  7.10327436E+00
  27   27   27     I    53  --   2.69225959E+02  5.13642059E+01  1.30283459E-02  6.98945608E+00
  28   28   28     I    53  --   2.48674056E+02  5.39603462E+01  1.51926663E-01  7.12180865E+00
  29   29   29     I    53  --   2.50136827E+02  5.14408496E+01 -5.37194961E-01  7.11856476E+00
  30   30   30     I    53  --   2.70184921E+02  5.20116158E+01 -8.07017806E-01  7.14837074E+00
  31   31   31     I    53  --   2.58012935E+02  5.90655702E+01  7.70645690E-02  7.02645321E+00
  32   32   32     I    53  --   2.63524060E+02  5.12864394E+01  7.04132393E-02  6.96967781E+00
  33   33   33     I    53  --   2.63477932E+02  5.16027296E+01 -5.75685293E-01  7.17747326E+00
  34   34   34     I    53  --   2.47906489E+02  5.21259104E+01 -6.73285551E-01  7.12765152E+00
  35   35   35     I    53  --   2.86465586E+02  5.56502853E+01  1.93169891E-02  7.01535673E+00
  36   36   36     I    53  --   2.49900484E+02  5.17854038E+01 -7.47091866E-01  7.14993618E+00
  37   37   37     I    53  --   2.71273413E+02  6.21706207E+01 -8.18962248E-01  7.14990287E+00
  38   38   38     I    53  --   2.60060440E+02  5.14554709E+01 -5.87325012E-01  7.12460360E+00
  39   39   39     I    53  --   2.68539698E+02  5.14687273E+01  7.59486003E-02  6.97286714E+00
  40   40   40     I    53  --   2.38606943E+02  5.17379661E+01 -5.63995267E-01  7.15331218E+00
  41   41   41     I    53  --   2.69028933E+02  5.17775312E+01 -5.87797403E-01  7.10875134E+00
  42   42   42     I    53  --   2.68292093E+02  5.14064551E+01 -5.93027548E-01  7.10996752E+00
  43   43   43     I    53  --   2.85129576E+02  5.12983773E+01  1.89450175E-02  7.01639560E+00
  44   44   44     I    53  --   2.60271244E+02  5.26696332E+01  1.11620579E-01  7.07336508E+00
  45   45   45     I    53  --   2.52485642E+02  5.15678229E+01 -5.37307077E-01  7.12304994E+00
  46   46   46     I    53  --   2.72396314E+02  5.18011494E+01 -8.06525814E-01  7.15009383E+00
  47   47   47     I    53  --   2.59581921E+02  5.15492264E+01  1.06458308E-01  7.07315669E+00
  48   48   48     I    53  --   2.66475705E+02  5.17926776E+01  7.71496786E-02  6.97202406E+00
------------------------------------------------------------------------------------------------
  Sum                            1.16439351E+04  2.29185124E+03  2.69197054E-09  4.76000002E+02
```

critic2 took 29.9 s, reading the grids included, with 16 threads (Intel(R) Xeon(R) Processor).

| Element | Valence | Mean N | Hirshfeld charge (e) | Bader charge (e) |
| --- | --- | --- | --- | --- |
| Sr | 10 | 9.773 | +0.227 | +1.539 |
| Mn | 15 | 14.782 | +0.218 | +1.212 |
| Ag | 19 | 18.850 | +0.150 | +0.356 |
| I | 7 | 7.093 | -0.093 | -0.433 |

The nominal charges are oxidation states that were assumed with the composition, and not calculated, so they need not be this structure's. Against them the mean Bader charges are Sr +1.54 for +2 (77%), Mn +1.21 for +4 (30%), Ag +0.36 for +1 (36%) and I -0.43 for -1 (43%).

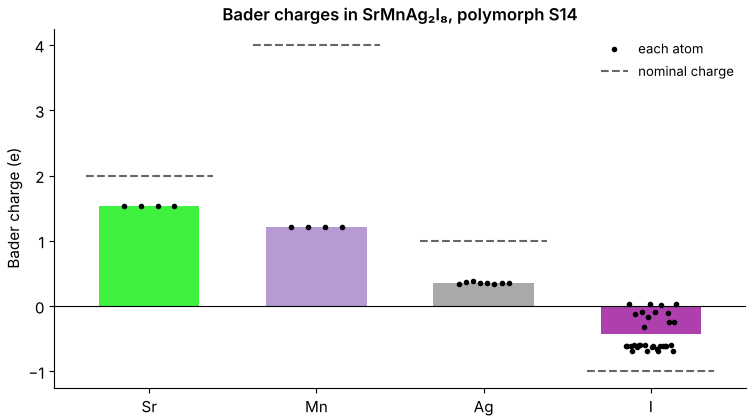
The Bader charge of each atom (dots) and each element's mean (bars), with the assumed nominal charges (dashed).

Neighbours are pairs with no third atom in the sphere that they span, and within 1.2 times either atom's nearest distance, with each distance scaled by the two covalent radii. A contact with under a fifth of the density of the densest one between the same elements is left out, as is one whose line dips twice. Along each pair's straight line the density of all electrons was interpolated, and its least value found. That lies close to the bond critical point of an unbent bond. It is low where closed shells touch, and higher where electrons are shared. Its place divides the distance into two radii.

| Pair | Distance (Å) | In the cell | Least density (e/Å³) | First radius (Å) | Second radius (Å) |
| --- | --- | --- | --- | --- | --- |
| I3–I7 | 2.851 | 1 | 0.396 | 1.40 | 1.45 |
| I19–I23 | 2.875 | 1 | 0.385 | 1.47 | 1.41 |
| I27–I32 | 2.879 | 1 | 0.383 | 1.47 | 1.41 |
| I15–I16 | 2.939 | 1 | 0.339 | 1.50 | 1.44 |
| I11–I16 | 3.001 | 1 | 0.306 | 1.53 | 1.47 |
| I11–I3 | 3.042 | 1 | 0.275 | 1.58 | 1.46 |
| I31–I32 | 3.131 | 1 | 0.237 | 1.63 | 1.50 |
| I23–I28 | 3.136 | 1 | 0.235 | 1.51 | 1.63 |
| Ag6–I4 | 2.738 | 1 | 0.362 | 1.29 | 1.45 |
| Ag5–I18 | 2.744 | 1 | 0.357 | 1.29 | 1.45 |
| Ag1–I2 | 2.754 | 1 | 0.351 | 1.29 | 1.46 |
| Ag4–I1 | 2.780 | 1 | 0.335 | 1.31 | 1.47 |
| Ag5–I28 | 2.793 | 1 | 0.330 | 1.28 | 1.51 |
| Ag7–I8 | 2.795 | 1 | 0.326 | 1.29 | 1.51 |
| Ag8–I17 | 2.796 | 1 | 0.324 | 1.29 | 1.51 |
| Ag6–I31 | 2.798 | 1 | 0.326 | 1.29 | 1.51 |
| Ag4–I13 | 2.821 | 1 | 0.303 | 1.33 | 1.50 |
| Ag8–I29 | 2.831 | 1 | 0.297 | 1.33 | 1.50 |
| Ag4–I11 | 2.844 | 1 | 0.298 | 1.31 | 1.54 |
| Ag7–I6 | 2.845 | 1 | 0.290 | 1.34 | 1.51 |
| Ag1–I12 | 2.848 | 1 | 0.294 | 1.31 | 1.54 |
| Ag2–I20 | 2.852 | 1 | 0.289 | 1.31 | 1.54 |
| Ag1–I12 | 2.853 | 1 | 0.292 | 1.31 | 1.54 |
| Ag2–I12 | 2.860 | 1 | 0.292 | 1.32 | 1.54 |
| Ag8–I27 | 2.865 | 1 | 0.288 | 1.32 | 1.55 |
| Ag7–I19 | 2.867 | 1 | 0.286 | 1.32 | 1.55 |
| Ag1–I15 | 2.894 | 1 | 0.268 | 1.36 | 1.53 |
| Ag2–I15 | 2.901 | 1 | 0.269 | 1.33 | 1.57 |
| Ag6–I28 | 2.901 | 1 | 0.266 | 1.33 | 1.57 |
| Ag5–I31 | 2.905 | 1 | 0.264 | 1.34 | 1.57 |
| Ag3–I24 | 2.920 | 1 | 0.257 | 1.34 | 1.58 |
| Ag3–I7 | 2.922 | 1 | 0.260 | 1.34 | 1.58 |
| Ag3–I7 | 2.933 | 1 | 0.252 | 1.35 | 1.58 |
| Ag8–I32 | 2.934 | 1 | 0.254 | 1.35 | 1.58 |
| Ag4–I16 | 2.938 | 1 | 0.253 | 1.35 | 1.59 |
| Ag7–I23 | 2.938 | 1 | 0.253 | 1.35 | 1.59 |
| Ag3–I22 | 2.955 | 1 | 0.237 | 1.36 | 1.60 |
| Ag5–I28 | 2.982 | 1 | 0.227 | 1.40 | 1.58 |
| Ag6–I31 | 2.985 | 1 | 0.225 | 1.40 | 1.58 |
| Ag2–I24 | 3.071 | 1 | 0.194 | 1.41 | 1.66 |
| Ag3–I12 | 3.133 | 1 | 0.172 | 1.44 | 1.69 |
| Ag2–I15 | 3.207 | 1 | 0.147 | 1.51 | 1.70 |
| Mn1–I5 | 2.780 | 1 | 0.294 | 1.17 | 1.61 |
| Mn4–I30 | 2.794 | 1 | 0.286 | 1.17 | 1.62 |
| Mn2–I14 | 2.799 | 1 | 0.284 | 1.18 | 1.62 |
| Mn3–I21 | 2.815 | 1 | 0.276 | 1.18 | 1.63 |
| Mn4–I25 | 2.827 | 1 | 0.271 | 1.19 | 1.64 |
| Mn1–I10 | 2.838 | 1 | 0.266 | 1.19 | 1.65 |
| Mn2–I9 | 2.844 | 1 | 0.263 | 1.19 | 1.65 |
| Mn3–I26 | 2.854 | 1 | 0.258 | 1.20 | 1.66 |
| Mn2–I10 | 2.918 | 1 | 0.228 | 1.23 | 1.69 |
| Mn4–I26 | 2.928 | 1 | 0.224 | 1.23 | 1.70 |
| Mn1–I9 | 2.940 | 1 | 0.219 | 1.23 | 1.71 |
| Mn4–I29 | 2.940 | 1 | 0.219 | 1.23 | 1.71 |
| Mn2–I13 | 2.943 | 1 | 0.218 | 1.24 | 1.71 |
| Mn1–I6 | 2.951 | 1 | 0.215 | 1.24 | 1.71 |
| Mn3–I22 | 2.961 | 1 | 0.209 | 1.24 | 1.72 |
| Mn3–I25 | 2.974 | 1 | 0.206 | 1.25 | 1.72 |
| Mn3–I22 | 2.982 | 1 | 0.199 | 1.25 | 1.73 |
| Mn3–I25 | 2.995 | 1 | 0.199 | 1.26 | 1.74 |
| Mn2–I10 | 3.002 | 1 | 0.196 | 1.26 | 1.74 |
| Mn1–I9 | 3.010 | 1 | 0.194 | 1.26 | 1.75 |
| Mn4–I26 | 3.018 | 1 | 0.191 | 1.27 | 1.75 |
| Mn2–I13 | 3.047 | 1 | 0.173 | 1.31 | 1.74 |
| Mn4–I29 | 3.047 | 1 | 0.174 | 1.31 | 1.74 |
| Mn1–I6 | 3.049 | 1 | 0.173 | 1.31 | 1.74 |
| Ag1–Ag2 | 3.220 | 1 | 0.114 | 1.61 | 1.61 |
| Sr2–I1 | 3.256 | 1 | 0.142 | 1.47 | 1.79 |
| Sr4–I17 | 3.266 | 1 | 0.140 | 1.47 | 1.80 |
| Sr1–I8 | 3.279 | 1 | 0.136 | 1.48 | 1.80 |
| Sr4–I17 | 3.285 | 1 | 0.137 | 1.48 | 1.81 |
| Sr1–I8 | 3.293 | 1 | 0.135 | 1.48 | 1.81 |
| Sr2–I1 | 3.300 | 1 | 0.133 | 1.48 | 1.81 |
| Sr4–I30 | 3.329 | 1 | 0.125 | 1.50 | 1.83 |
| Sr3–I24 | 3.337 | 1 | 0.123 | 1.50 | 1.84 |
| Sr3–I24 | 3.338 | 1 | 0.118 | 1.50 | 1.84 |
| Sr2–I14 | 3.347 | 1 | 0.121 | 1.47 | 1.87 |
| Sr3–I21 | 3.352 | 1 | 0.120 | 1.47 | 1.88 |
| Sr3–I21 | 3.356 | 1 | 0.119 | 1.48 | 1.88 |
| Sr1–I5 | 3.364 | 1 | 0.117 | 1.48 | 1.88 |
| Sr3–I18 | 3.366 | 1 | 0.115 | 1.48 | 1.88 |
| Sr1–I2 | 3.370 | 1 | 0.115 | 1.48 | 1.89 |
| Sr2–I4 | 3.371 | 1 | 0.114 | 1.48 | 1.89 |
| Sr3–I18 | 3.375 | 1 | 0.115 | 1.49 | 1.89 |
| Sr4–I20 | 3.375 | 1 | 0.114 | 1.49 | 1.89 |
| Sr1–I2 | 3.379 | 1 | 0.114 | 1.49 | 1.89 |
| Sr1–I5 | 3.384 | 1 | 0.112 | 1.49 | 1.90 |
| Sr2–I4 | 3.385 | 1 | 0.113 | 1.49 | 1.90 |
| Sr2–I14 | 3.389 | 1 | 0.111 | 1.49 | 1.90 |
| Sr4–I30 | 3.389 | 1 | 0.111 | 1.49 | 1.90 |
| Sr4–I20 | 3.423 | 1 | 0.101 | 1.51 | 1.92 |
| Sr1–I6 | 3.597 | 1 | 0.073 | 1.58 | 2.01 |
| Sr3–I20 | 3.624 | 1 | 0.069 | 1.59 | 2.03 |
| Sr2–I13 | 3.640 | 1 | 0.067 | 1.60 | 2.04 |
| Sr3–I22 | 3.675 | 1 | 0.063 | 1.62 | 2.06 |
| Sr4–I29 | 3.679 | 1 | 0.062 | 1.62 | 2.06 |
| Sr4–I18 | 3.689 | 1 | 0.058 | 1.62 | 2.07 |
| Sr2–I2 | 3.717 | 1 | 0.056 | 1.64 | 2.08 |
| Sr1–I4 | 3.746 | 1 | 0.052 | 1.65 | 2.10 |
| Sr1–Sr1 | 4.429 | 1 | 0.033 | 2.21 | 2.21 |
| Sr2–Sr2 | 4.429 | 1 | 0.033 | 2.21 | 2.21 |
| Sr3–Sr3 | 4.429 | 1 | 0.032 | 2.21 | 2.21 |
| Sr4–Sr4 | 4.429 | 1 | 0.033 | 2.21 | 2.21 |

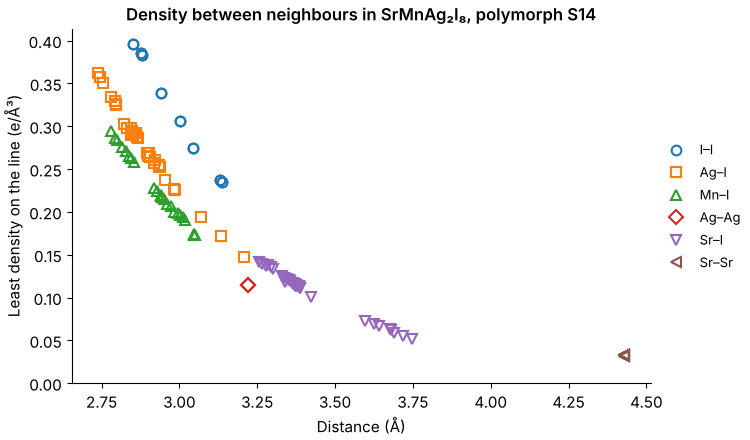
The least electron density on the straight line between each pair of neighbours, against their distance.

This is the density in e/Å³ along the densest contact of each pair of elements, against the share of the way from the first atom to the second.

| Share | I–I, 2.85 Å | Ag–I, 2.74 Å | Mn–I, 2.78 Å | Ag–Ag, 3.22 Å | Sr–I, 3.26 Å | Sr–Sr, 4.43 Å |
| --- | --- | --- | --- | --- | --- | --- |
| 0.15 | 21.4 | 16.4 | 13 | 12.1 | 5.38 | 2.51 |
| 0.20 | 6.57 | 8.71 | 5.17 | 4.85 | 2.65 | 0.971 |
| 0.25 | 2.16 | 3.74 | 1.91 | 1.78 | 1.37 | 0.319 |
| 0.30 | 1.02 | 1.6 | 0.78 | 0.717 | 0.64 | 0.108 |
| 0.35 | 0.647 | 0.764 | 0.407 | 0.333 | 0.301 | 0.0502 |
| 0.40 | 0.483 | 0.455 | 0.303 | 0.188 | 0.171 | 0.0363 |
| 0.45 | 0.41 | 0.366 | 0.302 | 0.13 | 0.142 | 0.0336 |
| 0.50 | 0.397 | 0.378 | 0.353 | 0.114 | 0.167 | 0.0334 |
| 0.55 | 0.436 | 0.456 | 0.448 | 0.13 | 0.233 | 0.0336 |
| 0.60 | 0.534 | 0.599 | 0.597 | 0.188 | 0.344 | 0.0363 |
| 0.65 | 0.717 | 0.834 | 0.826 | 0.333 | 0.517 | 0.0502 |
| 0.70 | 1.09 | 1.3 | 1.25 | 0.715 | 0.791 | 0.108 |
| 0.75 | 2.2 | 2.69 | 2.52 | 1.78 | 1.35 | 0.319 |
| 0.80 | 6.56 | 7.96 | 7.4 | 4.84 | 3.42 | 0.971 |
| 0.85 | 21.5 | 24.2 | 23.2 | 12.1 | 13.2 | 2.51 |

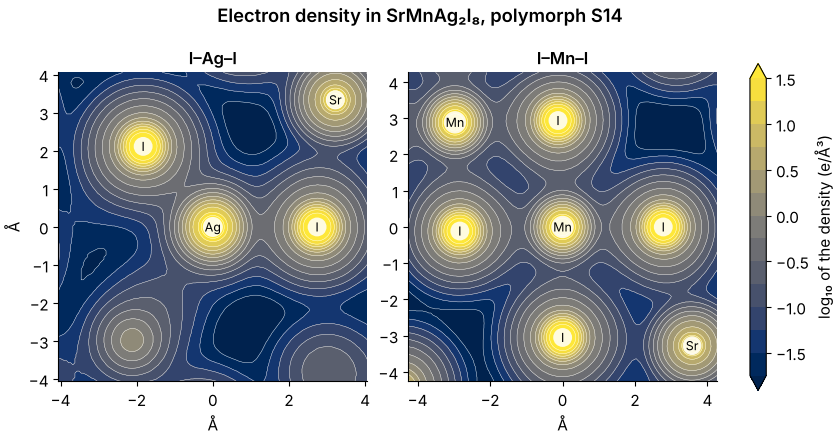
The density of all electrons in planes through I–Ag–I and I–Mn–I, with contours a quarter of a decade apart. Atoms within 0.35 Å of a plane are labelled.

The electron localisation function, ELF, is near 1 where electrons pair, 0.5 in a uniform gas, and near 0 between closed shells. It was found from the smooth valence orbitals, as the mean of the two spins', on a grid of 28×108×140 points, so it is only qualitative near a nucleus, and means nothing inside the cores. These are its values along the same lines.

| Share | I–I | Ag–I | Mn–I | Ag–Ag | Sr–I | Sr–Sr |
| --- | --- | --- | --- | --- | --- | --- |
| 0.25 | 0.65 | 0.55 | 0.49 | 0.46 | 0.86 | 0.54 |
| 0.30 | 0.66 | 0.40 | 0.23 | 0.31 | 0.72 | 0.11 |
| 0.35 | 0.65 | 0.23 | 0.13 | 0.20 | 0.35 | 0.02 |
| 0.40 | 0.61 | 0.16 | 0.22 | 0.14 | 0.10 | 0.02 |
| 0.45 | 0.59 | 0.21 | 0.46 | 0.10 | 0.11 | 0.03 |
| 0.50 | 0.61 | 0.41 | 0.67 | 0.09 | 0.37 | 0.04 |
| 0.55 | 0.68 | 0.67 | 0.81 | 0.10 | 0.72 | 0.03 |
| 0.60 | 0.75 | 0.81 | 0.86 | 0.14 | 0.84 | 0.02 |
| 0.65 | 0.78 | 0.85 | 0.88 | 0.20 | 0.88 | 0.02 |
| 0.70 | 0.78 | 0.85 | 0.86 | 0.31 | 0.89 | 0.11 |
| 0.75 | 0.75 | 0.82 | 0.82 | 0.46 | 0.87 | 0.54 |

| Pair | Mean ELF where the density is least |
| --- | --- |
| I–I | 0.50 |
| Ag–I | 0.20 |
| Mn–I | 0.30 |
| Ag–Ag | 0.09 |
| Sr–I | 0.08 |
| Sr–Sr | 0.04 |

Its maxima above 0.6 that lie over 0.45 Å from every nucleus mark bonding pairs, lone pairs, or the closed outer shell of an anion or a cation. One this close to a heavy atom can lie inside its core. In a void with almost no density the function is unreliable. Those over 0.5 Å beyond the nearest atom's covalent radius aren't listed. This is the highest beside each site.

| Nearest site | ELF | Fractional position | Distance (Å) | Next nearest | Its distance (Å) |
| --- | --- | --- | --- | --- | --- |
| I16 | 0.94 | 0.821 0.852 0.936 | 0.94 | I15 | 3.09 |
| I23 | 0.94 | 0.321 0.389 0.314 | 1.03 | I19 | 3.17 |
| I32 | 0.94 | 0.821 0.806 0.436 | 0.95 | I27 | 3.18 |
| I3 | 0.94 | 0.786 0.602 0.836 | 0.95 | I7 | 3.10 |
| I27 | 0.93 | 0.321 0.667 0.429 | 0.98 | I32 | 3.17 |
| I19 | 0.93 | 0.821 0.519 0.329 | 0.94 | I23 | 3.08 |
| I11 | 0.93 | 0.321 0.713 0.936 | 0.93 | I16 | 3.27 |
| I7 | 0.93 | 0.929 0.426 0.821 | 0.93 | I3 | 3.20 |
| I15 | 0.92 | 0.143 0.019 0.871 | 0.92 | Ag1 | 2.93 |
| I10 | 0.91 | 0.821 0.667 0.514 | 1.01 | I27 | 3.29 |
| I25 | 0.91 | 0.321 0.528 0.236 | 0.94 | Mn4 | 3.28 |
| I18 | 0.91 | 0.821 0.056 0.186 | 0.99 | Sr4 | 2.71 |
| I9 | 0.91 | 0.286 0.565 0.743 | 0.93 | Mn2 | 3.28 |
| I1 | 0.91 | 0.286 0.000 0.764 | 1.00 | Ag4 | 3.31 |
| I8 | 0.91 | 0.821 0.231 0.486 | 0.99 | Ag7 | 3.31 |
| I26 | 0.91 | 0.821 0.639 0.007 | 1.04 | I11 | 3.31 |
| I4 | 0.91 | 0.321 0.139 0.571 | 1.07 | Sr1 | 2.69 |
| I17 | 0.91 | 0.286 0.963 0.264 | 0.97 | Ag8 | 3.32 |
| I2 | 0.91 | 0.821 0.093 0.679 | 0.98 | Sr2 | 2.74 |
| I30 | 0.91 | 0.321 0.824 0.021 | 0.96 | I16 | 3.23 |
| I14 | 0.91 | 0.286 0.852 0.521 | 0.94 | Mn2 | 3.24 |
| I20 | 0.91 | 0.321 0.102 0.079 | 1.01 | Sr3 | 2.62 |
| I5 | 0.91 | 0.750 0.370 0.736 | 0.96 | Mn1 | 3.20 |
| I13 | 0.91 | 0.786 0.815 0.686 | 1.07 | Sr2 | 2.57 |
| I21 | 0.91 | 0.821 0.333 0.236 | 1.03 | I23 | 3.31 |
| I29 | 0.91 | 0.821 0.778 0.186 | 1.05 | Sr4 | 2.63 |
| I6 | 0.91 | 0.286 0.417 0.571 | 0.98 | Sr1 | 2.63 |
| I22 | 0.91 | 0.321 0.481 0.014 | 0.98 | Ag3 | 3.03 |
| I31 | 0.91 | 0.071 0.972 0.436 | 0.93 | Ag6 | 2.52 |
| I28 | 0.90 | 0.607 0.213 0.321 | 0.95 | Ag5 | 2.37 |
| I12 | 0.90 | 0.393 0.269 0.814 | 0.98 | Ag1 | 2.76 |
| I24 | 0.89 | 0.000 0.259 0.986 | 0.91 | Ag3 | 2.84 |
| Sr4 | 0.89 | 0.821 0.889 0.157 | 0.71 | I29 | 3.00 |
| Sr2 | 0.89 | 0.821 0.917 0.650 | 0.73 | I13 | 2.92 |
| Sr1 | 0.89 | 0.321 0.306 0.600 | 0.70 | I6 | 2.92 |
| Sr3 | 0.89 | 0.286 0.231 0.150 | 0.69 | I21 | 2.93 |
| Mn1 | 0.72 | 0.857 0.509 0.614 | 0.46 | I6 | 2.60 |
| Mn3 | 0.72 | 0.750 0.491 0.129 | 0.47 | I25 | 2.51 |
| Mn2 | 0.72 | 0.357 0.722 0.643 | 0.47 | I13 | 2.58 |
| Mn4 | 0.72 | 0.357 0.667 0.114 | 0.47 | I26 | 2.58 |
| Ag4 | 0.62 | 0.143 0.796 0.814 | 0.51 | I11 | 2.36 |
| Ag1 | 0.62 | 0.929 0.167 0.821 | 0.54 | I12 | 2.33 |
| Ag3 | 0.62 | 0.536 0.343 0.950 | 0.51 | I24 | 2.42 |
| Ag8 | 0.62 | 0.143 0.806 0.293 | 0.53 | I17 | 2.27 |
| Ag2 | 0.62 | 0.607 0.102 0.936 | 0.50 | I15 | 2.40 |
| Ag7 | 0.62 | 0.500 0.407 0.436 | 0.52 | I23 | 2.43 |
| Ag6 | 0.62 | 0.571 0.056 0.436 | 0.53 | I31 | 2.27 |
| Ag5 | 0.62 | 0.107 0.130 0.314 | 0.53 | I28 | 2.31 |

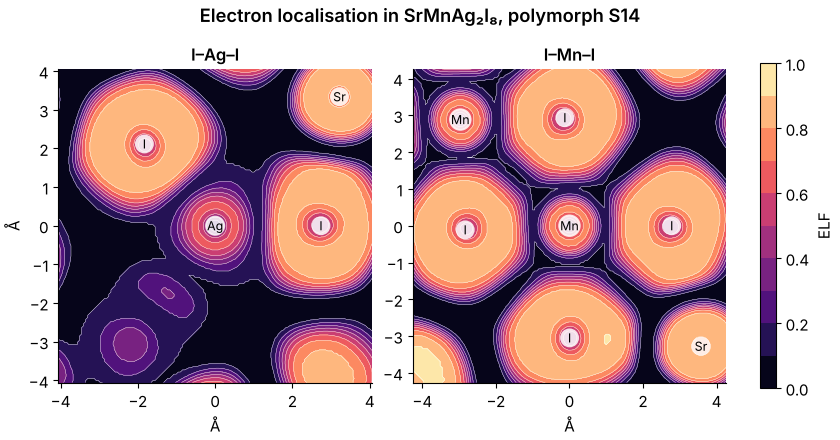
The electron localisation function of the valence electrons in planes through I–Ag–I and I–Mn–I. Atoms within 0.35 Å of a plane are labelled, and values inside their cores mean nothing. Any specks or ragged edges where the density is low are numerical noise.

VASP averages an electron's electrostatic energy in the smooth density over a small sphere round each nucleus. Between atoms of one element, a lower energy tends to bind the core electrons more tightly. It isn't a core level, which also feels exchange and correlation, and the true shape of the atom's own shells inside its sphere. So calculated core levels can split by more or less. These are VASP's values in eV, with the atoms in order of atomic number.

```
 average (electrostatic) potential at core
       1 -96.1365       2 -96.1640       3 -96.1379       4 -96.1249       5 -62.5536
       6 -62.5855       7 -62.7562       8 -62.6300       9 -95.3897      10 -95.4687
      11 -95.2879      12 -95.3674      13 -95.4688      14 -95.4506      15 -95.2412
      16 -95.2564      17 -96.7428      18 -96.9062      19 -97.8294      20 -96.9636
      21 -96.8626      22 -97.1545      23 -97.8796      24 -96.6959      25 -97.1364
      26 -97.1692      27 -98.0705      28 -97.4498      29 -97.2026      30 -96.8886
      31 -97.9477      32 -98.1855      33 -96.7460      34 -97.0265      35 -97.9028
      36 -96.9086      37 -96.9099      38 -97.1177      39 -98.0567      40 -97.1055
      41 -97.1091      42 -97.1261      43 -97.8999      44 -97.6868      45 -97.1372
      46 -96.8902      47 -97.6885      48 -98.0701
```

| Site | Energy at the core (eV) | Below the element's mean (eV) | Madelung potential of the Bader charges (V) | Of the nominal charges (V) |
| --- | --- | --- | --- | --- |
| Sr1 | -62.554 | -0.08 | -8.53 | -10.72 |
| Sr2 | -62.586 | -0.05 | -8.36 | -11.94 |
| Sr3 | -62.756 | +0.12 | -8.30 | -10.77 |
| Sr4 | -62.630 | 0.00 | -8.54 | -12.87 |
| Mn1 | -96.136 | 0.00 | -7.63 | -9.53 |
| Mn2 | -96.164 | +0.02 | -7.53 | -10.40 |
| Mn3 | -96.138 | 0.00 | -7.81 | -10.91 |
| Mn4 | -96.125 | -0.02 | -7.79 | -11.70 |
| Ag1 | -95.390 | +0.02 | -3.70 | -13.87 |
| Ag2 | -95.469 | +0.10 | -3.75 | -14.39 |
| Ag3 | -95.288 | -0.08 | -3.93 | -10.64 |
| Ag4 | -95.367 | 0.00 | -3.13 | -13.16 |
| Ag5 | -95.469 | +0.10 | -3.79 | -15.36 |
| Ag6 | -95.451 | +0.08 | -3.79 | -15.39 |
| Ag7 | -95.241 | -0.13 | -3.50 | -11.89 |
| Ag8 | -95.256 | -0.11 | -3.50 | -12.55 |
| I1 | -96.743 | -0.58 | +5.11 | +3.85 |
| I2 | -96.906 | -0.42 | +5.17 | +4.93 |
| I3 | -97.829 | +0.50 | -1.67 | -0.54 |
| I4 | -96.964 | -0.36 | +5.17 | +4.34 |
| I5 | -96.863 | -0.46 | +6.21 | +15.84 |
| I6 | -97.154 | -0.17 | +6.01 | +20.39 |
| I7 | -97.880 | +0.55 | -0.44 | +2.00 |
| I8 | -96.696 | -0.63 | +4.89 | +4.73 |
| I9 | -97.136 | -0.19 | +5.86 | +25.46 |
| I10 | -97.169 | -0.16 | +5.90 | +24.98 |
| I11 | -98.070 | +0.74 | -0.40 | -1.98 |
| I12 | -97.450 | +0.12 | +1.49 | +2.93 |
| I13 | -97.203 | -0.12 | +6.14 | +19.40 |
| I14 | -96.889 | -0.44 | +6.40 | +13.61 |
| I15 | -97.948 | +0.62 | +0.46 | -3.01 |
| I16 | -98.186 | +0.86 | -1.33 | -5.27 |
| I17 | -96.746 | -0.58 | +4.95 | +3.91 |
| I18 | -97.026 | -0.30 | +5.36 | +4.60 |
| I19 | -97.903 | +0.58 | -0.59 | -0.15 |
| I20 | -96.909 | -0.42 | +5.65 | +4.05 |
| I21 | -96.910 | -0.42 | +6.31 | +13.88 |
| I22 | -97.118 | -0.21 | +5.92 | +19.79 |
| I23 | -98.057 | +0.73 | -1.66 | -2.59 |
| I24 | -97.106 | -0.22 | +5.29 | +7.48 |
| I25 | -97.109 | -0.22 | +5.71 | +24.15 |
| I26 | -97.126 | -0.20 | +5.77 | +23.40 |
| I27 | -97.900 | +0.57 | -0.55 | -0.20 |
| I28 | -97.687 | +0.36 | +0.70 | -1.40 |
| I29 | -97.137 | -0.19 | +5.83 | +18.74 |
| I30 | -96.890 | -0.44 | +6.34 | +11.98 |
| I31 | -97.689 | +0.36 | +0.73 | -1.57 |
| I32 | -98.070 | +0.74 | -1.62 | -2.76 |

The Madelung potentials are Ewald sums over point charges at the other nuclei. A higher one binds electrons more tightly, but it leaves out the atom's own charge and the shapes of its neighbours, so it need not follow small shifts. Their energy, E = ½ Σ qV, is -1.79 eV per atom with the Bader charges and -6.51 with the nominal ones.

## Thermal expansion and heat capacity of polymorph S14

The phonons here are calculated in the learned interatomic potential that was used for the structure search.

A harmonic crystal doesn't expand. A real one does because its frequencies change with strain, so that straining it can lower the phonons' free energy at the cost of some elastic energy. Two routes are taken. The first expands to first order about the static structure, which gives every direction. The second finds the least of the free energy over several volumes, which also gives the bulk modulus against temperature, but it keeps the static shape of the cell at each volume. Neither includes the change of frequency that the phonons' own amplitudes bring.

### Polymorph S14

The structure (P1, 48 atoms) was taken from DFT and relaxed again in the learned potential, since phonons need a structure at rest in the forces that are used. Its volume went from 35.947 to 35.435 Å³ per atom, a change of −1.4%, and the furthest that an atom moved within the cell was 0.286 Å. The conventional cell is then a = 4.401, b = 17.477 and c = 22.395 Å, with α = 80.9°, β = 89.5° and γ = 89.7°.

The force constants come from moving each of the 48 atoms of the primitive cell by ±0.02 Å along three axes, in a supercell of 240 atoms whose shortest repeat is 19.6 Å. On a mesh of 18×4×4 wave vectors, which avoids Γ, the frequencies reach 5.81 THz and average 2.42 THz. As interpolated, the lowest is imaginary, at 0.31i THz, and the 0.27% of the modes that are imaginary or under 0.1 THz are left out of every sum.

The softest interpolated modes were calculated again in supercells that hold their wave vectors, which are given in the conventional cell's reciprocal axes.

| q | Atoms in the supercell | Lowest mode as interpolated (THz) | Calculated directly (THz) |
| --- | --- | --- | --- |
| (−2/11, −1/11, 1/11) | 528 | 0.32i | 0.32 |
| (0, 1/2, 1/2) | 96 | 0.17i | 0.28 |
| (1/6, 1/6, 0) | 288 | 0.30i | 0.32 |

The mesh's modes are spread as follows, per atom of the crystal. Each mode is divided among the elements by their shares of its kinetic energy.

| Frequency (THz) | All | Mn | Sr | Ag | I |
| --- | --- | --- | --- | --- | --- |
| 0.00 to 0.19 | 0.0090 | 0.0001 | 0.0002 | 0.0030 | 0.0056 |
| 0.19 to 0.39 | 0.0485 | 0.0005 | 0.0009 | 0.0245 | 0.0226 |
| 0.39 to 0.58 | 0.0768 | 0.0013 | 0.0022 | 0.0345 | 0.0388 |
| 0.58 to 0.78 | 0.1253 | 0.0026 | 0.0036 | 0.0543 | 0.0648 |
| 0.78 to 0.97 | 0.1328 | 0.0038 | 0.0057 | 0.0422 | 0.0811 |
| 0.97 to 1.16 | 0.1489 | 0.0045 | 0.0077 | 0.0403 | 0.0965 |
| 1.16 to 1.36 | 0.1727 | 0.0065 | 0.0155 | 0.0336 | 0.1172 |
| 1.36 to 1.55 | 0.1675 | 0.0086 | 0.0155 | 0.0242 | 0.1193 |
| 1.55 to 1.74 | 0.1260 | 0.0053 | 0.0070 | 0.0196 | 0.0941 |
| 1.74 to 1.94 | 0.2027 | 0.0096 | 0.0055 | 0.0267 | 0.1609 |
| 1.94 to 2.13 | 0.1756 | 0.0084 | 0.0042 | 0.0149 | 0.1482 |
| 2.13 to 2.33 | 0.1869 | 0.0073 | 0.0040 | 0.0148 | 0.1608 |
| 2.33 to 2.52 | 0.1509 | 0.0049 | 0.0039 | 0.0115 | 0.1307 |
| 2.52 to 2.71 | 0.1069 | 0.0030 | 0.0044 | 0.0090 | 0.0906 |
| 2.71 to 2.91 | 0.1097 | 0.0047 | 0.0131 | 0.0106 | 0.0812 |
| 2.91 to 3.10 | 0.1496 | 0.0117 | 0.0166 | 0.0171 | 0.1042 |
| 3.10 to 3.30 | 0.1289 | 0.0155 | 0.0119 | 0.0128 | 0.0887 |
| 3.30 to 3.49 | 0.1134 | 0.0096 | 0.0184 | 0.0103 | 0.0751 |
| 3.49 to 3.68 | 0.1272 | 0.0116 | 0.0271 | 0.0161 | 0.0723 |
| 3.68 to 3.88 | 0.0956 | 0.0112 | 0.0223 | 0.0151 | 0.0470 |
| 3.88 to 4.07 | 0.0825 | 0.0186 | 0.0163 | 0.0134 | 0.0341 |
| 4.07 to 4.26 | 0.0884 | 0.0210 | 0.0164 | 0.0109 | 0.0401 |
| 4.26 to 4.46 | 0.0703 | 0.0108 | 0.0234 | 0.0088 | 0.0273 |
| 4.46 to 4.65 | 0.0626 | 0.0021 | 0.0020 | 0.0199 | 0.0387 |
| 4.65 to 4.85 | 0.0425 | 0.0006 | 0.0006 | 0.0094 | 0.0319 |
| 4.85 to 5.04 | 0.0101 | 0.0003 | 0.0001 | 0.0005 | 0.0091 |
| 5.23 to 5.43 | 0.0174 | 0.0137 | 0.0004 | 0.0000 | 0.0032 |
| 5.43 to 5.62 | 0.0451 | 0.0357 | 0.0008 | 0.0001 | 0.0086 |
| 5.62 to 5.82 | 0.0208 | 0.0164 | 0.0005 | 0.0000 | 0.0039 |

#### Heat capacity and entropy

With x = hν/kT, a mode adds k·x²eˣ/(eˣ − 1)² to the heat capacity, k[x/(eˣ − 1) − ln(1 − e⁻ˣ)] to the entropy, and hν/2 + kT ln(1 − e⁻ˣ) to the free energy. These are averaged over the mesh, and given per atom. The mean square frequency is 7.46 THz², which corresponds to a Debye temperature of (h/k)·√(5⟨ν²⟩/3) = 169 K.

| T (K) | Free energy (meV) | Energy (meV) | Entropy (k) | Cv (k) | Cv (J/(g K)) |
| --- | --- | --- | --- | --- | --- |
| 0 | 14.99 | 14.99 | 0.0000 | 0.0000 | 0.0000 |
| 30 | 14.20 | 16.34 | 0.8270 | 1.2368 | 0.0898 |
| 40 | 13.31 | 17.58 | 1.2400 | 1.6369 | 0.1189 |
| 50 | 12.07 | 19.13 | 1.6396 | 1.9405 | 0.1410 |
| 75 | 7.55 | 23.87 | 2.5243 | 2.3979 | 0.1742 |
| 100 | 1.31 | 29.30 | 3.2484 | 2.6222 | 0.1905 |
| 125 | −6.36 | 35.09 | 3.8478 | 2.7429 | 0.1992 |
| 150 | −15.20 | 41.08 | 4.3546 | 2.8139 | 0.2044 |
| 200 | −35.81 | 53.39 | 5.1758 | 2.8887 | 0.2098 |
| 250 | −59.56 | 65.92 | 5.8248 | 2.9249 | 0.2125 |
| 300 | −85.85 | 78.57 | 6.3600 | 2.9450 | 0.2139 |
| 350 | −114.25 | 91.29 | 6.8149 | 2.9573 | 0.2148 |
| 400 | −144.49 | 104.05 | 7.2104 | 2.9653 | 0.2154 |
| 450 | −176.32 | 116.84 | 7.5600 | 2.9709 | 0.2158 |
| 500 | −209.58 | 129.65 | 7.8732 | 2.9748 | 0.2161 |
| 600 | −279.84 | 155.31 | 8.4161 | 2.9800 | 0.2165 |
| 700 | −354.39 | 181.00 | 8.8757 | 2.9832 | 0.2167 |
| 800 | −432.63 | 206.72 | 9.2742 | 2.9852 | 0.2168 |
| 900 | −514.10 | 232.45 | 9.6259 | 2.9866 | 0.2169 |
| 1000 | −598.43 | 258.19 | 9.9406 | 2.9876 | 0.2170 |

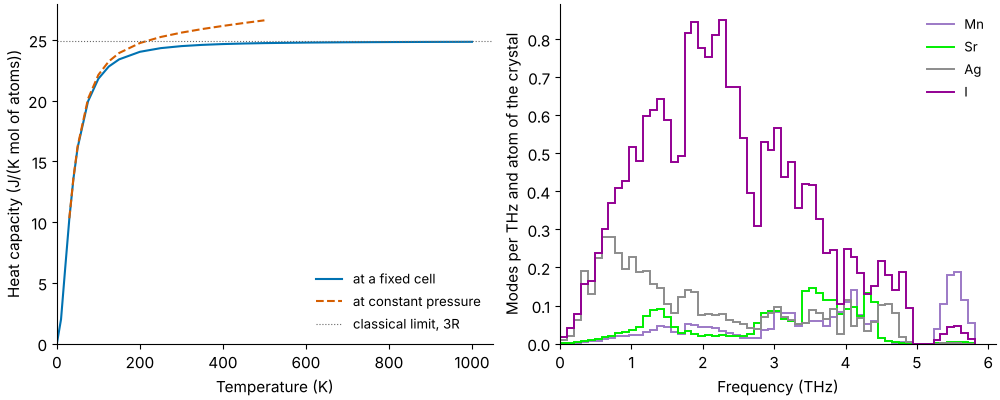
The lattice's heat capacity in S14 (left), and the density of the phonons from which it comes, divided among the elements by their shares of each mode's kinetic energy (right). The curve at constant pressure ends before the strain from warming passes 1.7% in the mean or 3% in one direction.

#### Stiffness

The cell was strained by ±0.6% in each of the six Voigt directions, with shears as engineering strains, and its atoms were relaxed each time. x, y and z are the Cartesian axes in which the conventional cell's unit vectors are a = (1.000, 0.001, 0.000), b = (0.003, 1.000, 0.004), c = (0.009, 0.154, 0.988). Stresses are in GPa, and positive in tension.

| Strain | xx | yy | zz | yz | xz | xy | Energy (meV/atom) | Largest shift (Å) |
| --- | --- | --- | --- | --- | --- | --- | --- | --- |
| +xx | 0.178 | 0.085 | 0.072 | 0.009 | 0.000 | −0.002 | 0.121 | 0.017 |
| −xx | −0.187 | −0.087 | −0.075 | −0.010 | 0.000 | 0.002 | 0.125 | 0.019 |
| +yy | 0.084 | 0.186 | 0.064 | −0.003 | 0.001 | −0.002 | 0.126 | 0.093 |
| −yy | −0.087 | −0.203 | −0.067 | 0.003 | 0.000 | 0.002 | 0.133 | 0.092 |
| +zz | 0.071 | 0.064 | 0.146 | 0.007 | 0.002 | −0.003 | 0.098 | 0.078 |
| −zz | −0.076 | −0.069 | −0.153 | −0.008 | −0.002 | 0.003 | 0.100 | 0.080 |
| +yz | 0.009 | −0.003 | 0.008 | 0.021 | 0.001 | −0.002 | 0.016 | 0.032 |
| −yz | −0.010 | 0.003 | −0.008 | −0.021 | −0.001 | 0.002 | 0.016 | 0.036 |
| +xz | 0.000 | 0.001 | 0.002 | 0.000 | 0.024 | 0.005 | 0.018 | 0.041 |
| −xz | 0.000 | −0.001 | −0.002 | −0.001 | −0.024 | −0.005 | 0.018 | 0.041 |
| +xy | −0.003 | −0.003 | −0.004 | −0.002 | 0.005 | 0.071 | 0.049 | 0.018 |
| −xy | 0.001 | 0.001 | 0.003 | 0.002 | −0.005 | −0.071 | 0.049 | 0.019 |

Each column of the stiffness is the difference between two such stresses over 0.012. So C₁₁ = (0.178 − (−0.187))/0.012 = 30.4 GPa. Making the matrix symmetric and giving it the relaxed structure's symmetry changes no entry by more than 0.1 GPa.

| C (GPa) | xx | yy | zz | yz | xz | xy |
| --- | --- | --- | --- | --- | --- | --- |
| xx | 30.4 | 14.3 | 12.2 | 1.6 | −0.1 | −0.3 |
| yy | 14.3 | 32.4 | 11.0 | −0.5 | 0.1 | −0.4 |
| zz | 12.2 | 11.0 | 25.0 | 1.3 | 0.4 | −0.6 |
| yz | 1.6 | −0.5 | 1.3 | 3.5 | 0.2 | −0.3 |
| xz | −0.1 | 0.1 | 0.4 | 0.2 | 4.0 | 0.8 |
| xy | −0.3 | −0.4 | −0.6 | −0.3 | 0.8 | 11.8 |

Its least eigenvalue is 3.3 GPa, so it resists every strain. Its inverse is the compliance S, and one over the sum of S's upper left nine entries is the static bulk modulus under even pressure, 17.5 GPa.

#### Grüneisen parameters

The force constants were calculated again in each of the twelve strained cells. A mode with eigenvector e and angular frequency ω then has γᵢ = −⟨e|∂D/∂εᵢ|e⟩/(2ω²) = −∂ln ω/∂εᵢ, where D is the dynamical matrix, and its volume parameter is the mean of γ along x, y and z. The optical modes at Γ are these. Modes within 0.005 THz share their mean. No separate long-range electric term is added to the phonons, so the splitting of longitudinal from transverse optical modes is missing at Γ and rough near it.

| Mode | THz | Mostly | γ xx | γ yy | γ zz | γ volume |
| --- | --- | --- | --- | --- | --- | --- |
| 4 | 0.26 | I 59% | −4.43 | 3.18 | −2.01 | −1.09 |
| 5 | 0.29 | I 62% | −0.47 | 3.50 | 4.62 | 2.55 |
| 6 | 0.34 | I 55% | 0.97 | 4.19 | 7.17 | 4.11 |
| 7 | 0.35 | I 56% | −1.10 | 4.97 | 1.25 | 1.71 |
| 8 | 0.38 | I 57% | −0.59 | 0.44 | −1.06 | −0.41 |
| 9 | 0.39 | I 59% | −0.94 | −0.72 | −0.93 | −0.86 |
| 10 | 0.43 | I 63% | −1.05 | 3.24 | 2.15 | 1.45 |
| 11 | 0.48 | I 58% | 1.05 | 4.14 | 3.47 | 2.89 |
| 12 | 0.53 | I 49% | 2.78 | 6.27 | 6.25 | 5.10 |
| 13 | 0.57 | Ag 49% | 1.90 | 4.93 | 6.86 | 4.57 |
| 14 | 0.61 | I 64% | 0.99 | 4.54 | 3.80 | 3.11 |
| 15 | 0.62 | Ag 56% | 0.08 | 3.80 | −1.81 | 0.69 |
| 16 | 0.64 | I 60% | 0.18 | 3.20 | 3.79 | 2.39 |
| 17 | 0.69 | Ag 52% | 1.25 | 3.06 | 2.71 | 2.34 |
| 18 | 0.70 | I 56% | 1.67 | 3.63 | 3.08 | 2.80 |
| 19 | 0.76 | I 71% | 1.68 | 2.86 | 3.38 | 2.64 |
| 20 | 0.80 | I 57% | 1.67 | 2.67 | 5.30 | 3.21 |
| 21 | 0.82 | I 66% | 1.81 | 4.15 | 6.28 | 4.08 |
| 22 | 0.87 | I 56% | 1.76 | 3.02 | 4.52 | 3.10 |
| 23 | 0.90 | I 71% | 1.79 | 1.31 | 1.89 | 1.66 |
| 24 | 0.92 | I 73% | 1.07 | 2.01 | 2.40 | 1.82 |
| 25 | 0.95 | I 70% | 1.23 | 2.53 | 1.68 | 1.81 |
| 26 | 1.00 | I 73% | 1.18 | 2.60 | 1.68 | 1.82 |
| 27 | 1.01 | I 65% | 0.94 | 3.21 | 1.99 | 2.05 |
| 28 | 1.03 | I 66% | 1.37 | 2.26 | 0.30 | 1.31 |
| 29 | 1.04 | I 69% | 0.83 | 2.22 | 1.20 | 1.42 |
| 30 | 1.07 | I 67% | 0.14 | 2.98 | 2.33 | 1.82 |
| 31 | 1.11 | I 70% | 1.12 | 2.71 | 1.95 | 1.93 |
| 32 | 1.16 | I 71% | 0.85 | 4.30 | 1.06 | 2.07 |
| 33 | 1.18 | I 74% | 0.85 | 3.18 | 1.16 | 1.73 |
| 34 | 1.22 | I 75% | 0.96 | 3.06 | 1.97 | 2.00 |
| 35 | 1.25 | I 68% | 1.27 | 4.23 | 1.86 | 2.45 |
| 36 | 1.27 | I 71% | 0.99 | 3.79 | 1.25 | 2.01 |
| 37 | 1.28 | I 58% | 1.26 | 2.47 | 2.18 | 1.97 |
| 38 | 1.30 | I 67% | 1.04 | 4.59 | 1.35 | 2.33 |
| 39 | 1.33 | I 66% | 1.10 | 2.90 | 2.59 | 2.20 |
| 40 | 1.36 | I 57% | 0.77 | 4.33 | 2.55 | 2.55 |
| 41 | 1.38 | I 77% | 1.50 | 2.07 | 1.60 | 1.73 |
| 42 | 1.41 | I 62% | 1.67 | 3.71 | 2.29 | 2.56 |
| 43 | 1.47 | I 70% | 1.24 | 4.96 | 1.18 | 2.46 |
| 44 | 1.50 | I 68% | 0.88 | 1.79 | 1.14 | 1.27 |
| 45 | 1.52 | I 67% | 1.35 | 3.45 | 1.98 | 2.26 |
| 46 | 1.54 | I 68% | 0.92 | 2.28 | 1.09 | 1.43 |
| 47 | 1.55 | I 72% | 1.17 | 3.56 | 1.53 | 2.09 |
| 48 | 1.58 | I 75% | 0.94 | 4.05 | 1.19 | 2.06 |
| 49 | 1.63 | I 76% | 1.38 | 1.93 | 2.26 | 1.86 |
| 50 | 1.68 | I 80% | 1.19 | 1.70 | 0.96 | 1.29 |
| 51 | 1.72 | I 60% | 0.90 | 0.21 | 1.23 | 0.78 |
| 52 | 1.75 | I 73% | 0.97 | 1.56 | 1.32 | 1.29 |
| 53 | 1.76 | I 82% | 1.09 | 1.76 | 1.53 | 1.46 |
| 54 | 1.78 | I 75% | 1.29 | 1.95 | 2.98 | 2.07 |
| 55 | 1.80 | I 81% | 1.24 | 1.78 | 1.60 | 1.54 |
| 56 | 1.81 | I 79% | 1.24 | 1.78 | 1.60 | 1.54 |
| 57 | 1.85 | I 90% | 1.05 | 1.72 | 1.16 | 1.31 |
| 58 | 1.86 | I 88% | 1.32 | 1.62 | 1.41 | 1.45 |
| 59 | 1.87 | I 89% | 1.01 | 1.51 | 1.42 | 1.32 |
| 60 | 1.89 | I 89% | 1.62 | 1.48 | 1.17 | 1.42 |
| 61 | 1.90 | I 90% | 1.12 | 1.40 | 1.02 | 1.18 |
| 62 | 1.91 | I 92% | 1.38 | 0.90 | 1.29 | 1.19 |
| 63 | 1.94 | I 89% | 1.25 | 1.00 | 1.24 | 1.16 |
| 64 | 1.95 | I 90% | 1.10 | 1.38 | 0.84 | 1.11 |
| 65 | 1.97 | I 89% | 1.43 | 1.59 | 1.24 | 1.42 |
| 66 | 1.99 | I 88% | 1.10 | 1.62 | 1.64 | 1.45 |
| 67 | 2.02 | I 81% | 1.28 | 3.97 | 1.26 | 2.17 |
| 68 | 2.05 | I 89% | 1.03 | 2.43 | 1.60 | 1.68 |
| 69 | 2.06 | I 81% | 1.37 | 2.68 | 1.00 | 1.68 |
| 70 | 2.07 | I 80% | 1.16 | 4.25 | 1.74 | 2.38 |
| 71 | 2.11 | I 88% | 1.16 | 2.84 | 1.21 | 1.74 |
| 72 | 2.12 | I 86% | 1.10 | 2.03 | 1.00 | 1.38 |
| 73 | 2.17 | I 83% | 1.02 | 2.36 | 1.90 | 1.76 |
| 74 | 2.19 | I 86% | 0.86 | 2.03 | 1.51 | 1.47 |
| 75 | 2.23 | I 83% | 0.79 | 1.58 | 1.21 | 1.20 |
| 76 | 2.24 | I 85% | 0.86 | 1.59 | 0.91 | 1.12 |
| 77 | 2.27 | I 88% | 1.19 | 1.78 | 1.58 | 1.52 |
| 78 | 2.29 | I 86% | 1.01 | 3.13 | 2.26 | 2.13 |
| 79 | 2.31 | I 84% | 0.98 | 1.61 | 1.83 | 1.47 |
| 80 | 2.33 | I 82% | 1.30 | 1.77 | 1.45 | 1.50 |
| 81 | 2.38 | I 86% | 0.74 | 2.08 | 1.67 | 1.50 |
| 82 | 2.41 | I 85% | 0.96 | 2.69 | 2.63 | 2.09 |
| 83 | 2.44 | I 84% | 0.97 | 1.80 | 1.39 | 1.39 |
| 84 | 2.51 | I 92% | 1.12 | 0.85 | 1.10 | 1.03 |
| 85 | 2.56 | I 91% | 1.06 | 1.25 | 1.42 | 1.25 |
| 86 | 2.58 | I 78% | 1.04 | 0.96 | 0.81 | 0.94 |
| 87 | 2.62 | I 84% | 0.71 | −0.54 | 0.47 | 0.22 |
| 88 | 2.69 | I 84% | 0.95 | 0.87 | 0.98 | 0.93 |
| 89 | 2.75 | I 71% | 1.15 | 1.90 | 1.03 | 1.36 |
| 90 | 2.78 | I 89% | 0.89 | 0.94 | 0.76 | 0.86 |
| 91 | 2.80 | I 82% | 0.88 | 1.61 | 1.20 | 1.23 |
| 92 | 2.84 | I 90% | 0.74 | 1.43 | 0.92 | 1.03 |
| 93 | 2.87 | I 72% | 1.22 | 1.07 | 1.02 | 1.10 |
| 94 | 2.91 | I 81% | 1.24 | 1.06 | 0.81 | 1.04 |
| 95 | 2.97 | I 71% | 0.79 | 0.70 | 1.21 | 0.90 |
| 96 | 2.98 | I 67% | 0.97 | 1.27 | 0.97 | 1.07 |
| 97 | 3.03 | I 57% | 2.52 | 0.79 | 1.08 | 1.46 |
| 98 | 3.05 | I 65% | 1.80 | 0.54 | 1.14 | 1.16 |
| 99 | 3.07 | I 66% | 1.18 | 1.08 | 1.20 | 1.16 |
| 100 | 3.09 | I 57% | 2.18 | 1.34 | 1.39 | 1.64 |
| 101 | 3.09 | I 57% | 2.09 | 1.07 | 1.05 | 1.40 |
| 102 | 3.12 | I 67% | 1.45 | 0.63 | 1.10 | 1.06 |
| 103 | 3.16 | I 61% | 1.75 | 0.79 | 0.88 | 1.14 |
| 104 | 3.21 | I 63% | 1.75 | 0.94 | 1.37 | 1.35 |
| 105 | 3.23 | I 51% | 2.51 | 0.77 | 1.15 | 1.48 |
| 106 | 3.24 | I 52% | 2.82 | 0.59 | 1.07 | 1.49 |
| 107 | 3.29 | I 55% | 1.81 | 1.03 | 1.26 | 1.37 |
| 108 | 3.32 | I 71% | 0.96 | 1.19 | 1.17 | 1.11 |
| 109 | 3.36 | I 54% | 1.25 | 0.50 | 0.76 | 0.84 |
| 110 | 3.39 | I 67% | 0.87 | 0.71 | 0.99 | 0.86 |
| 111 | 3.42 | I 59% | 1.20 | 0.46 | 0.98 | 0.88 |
| 112 | 3.48 | I 76% | 1.03 | 1.21 | 1.00 | 1.08 |
| 113 | 3.52 | I 47% | 1.14 | 0.61 | 1.38 | 1.04 |
| 114 | 3.54 | Sr 63% | 1.28 | 0.20 | 1.16 | 0.88 |
| 115 | 3.56 | Sr 65% | 1.19 | 0.13 | 0.96 | 0.76 |
| 116 | 3.57 | I 50% | 1.11 | 0.35 | 1.06 | 0.84 |
| 117 | 3.59 | I 73% | 0.77 | 1.07 | 1.27 | 1.04 |
| 118 | 3.64 | I 53% | 1.21 | 0.62 | 1.04 | 0.96 |
| 119 | 3.71 | I 69% | 0.75 | 1.18 | 1.27 | 1.07 |
| 120 | 3.77 | I 62% | 1.01 | 1.00 | 1.32 | 1.11 |
| 121 | 3.79 | I 58% | 0.83 | 1.44 | 1.61 | 1.30 |
| 122 | 3.81 | I 53% | 0.78 | 0.49 | −0.30 | 0.32 |
| 123 | 3.84 | Sr 46% | 1.79 | 0.89 | 0.69 | 1.12 |
| 124 | 3.91 | Sr 43% | 1.76 | 0.69 | 0.69 | 1.05 |
| 125 | 3.99 | I 52% | 1.00 | 0.82 | 0.59 | 0.80 |
| 126 | 4.03 | I 54% | 1.11 | 0.78 | 0.46 | 0.78 |
| 127 | 4.05 | Sr 56% | 1.68 | 0.48 | 0.57 | 0.91 |
| 128 | 4.09 | I 41% | 1.52 | 0.36 | 0.35 | 0.75 |
| 129 | 4.17 | I 37% | 1.79 | 0.46 | 0.60 | 0.95 |
| 130 | 4.20 | I 42% | 1.68 | 0.44 | 0.54 | 0.89 |
| 131 | 4.27 | I 52% | 1.39 | 0.82 | 0.82 | 1.01 |
| 132 | 4.35 | I 42% | 1.71 | 0.05 | 0.22 | 0.66 |
| 133 | 4.38 | I 60% | 1.26 | 0.34 | 0.15 | 0.58 |
| 134 | 4.44 | I 41% | 1.59 | 0.36 | 0.31 | 0.75 |
| 135 | 4.51 | I 61% | 0.86 | 0.33 | 0.70 | 0.63 |
| 136 | 4.58 | I 56% | 0.96 | 0.33 | 0.26 | 0.52 |
| 137 | 4.65 | I 48% | 1.05 | 0.03 | 0.79 | 0.63 |
| 138 | 4.71 | I 49% | 1.37 | 0.12 | 0.81 | 0.77 |
| 139 | 4.87 | I 90% | 0.32 | 0.87 | 1.12 | 0.77 |
| 140 | 4.93 | I 88% | 0.22 | 0.38 | 0.22 | 0.27 |
| 141 | 5.49 | Mn 78% | −0.73 | 1.93 | 0.01 | 0.40 |
| 142 | 5.61 | Mn 79% | −0.83 | 1.82 | 0.08 | 0.36 |
| 143 | 5.71 | Mn 79% | −0.77 | 2.18 | 0.22 | 0.54 |
| 144 | 5.83 | Mn 76% | −0.60 | 1.89 | 0.22 | 0.50 |

Over the whole mesh, with the branches numbered by frequency at each wave vector:

| Branch | Range (THz) | Mean γ | Its standard deviation | Heat capacity at 300 K (k) | Mostly |
| --- | --- | --- | --- | --- | --- |
| 1 | 0.31i to 0.38 | 10.32 | 14.20 | 0.708 | I 51% |
| 2 | 0.09i to 0.40 | 4.28 | 8.25 | 0.903 | Ag 52% |
| 3 | 0.16 to 0.51 | 0.84 | 2.47 | 1.000 | Ag 53% |
| 4 | 0.25 to 0.60 | 2.15 | 2.36 | 1.000 | Ag 50% |
| 5 | 0.30 to 0.63 | 2.73 | 2.01 | 0.999 | Ag 50% |
| 6 | 0.33 to 0.66 | 1.73 | 0.94 | 0.999 | Ag 50% |
| 7 | 0.35 to 0.72 | 2.04 | 1.06 | 0.999 | I 50% |
| 8 | 0.39 to 0.76 | 1.87 | 0.84 | 0.999 | I 52% |
| 9 | 0.42 to 0.83 | 2.04 | 0.83 | 0.999 | I 52% |
| 10 | 0.44 to 0.88 | 1.79 | 0.72 | 0.999 | I 55% |
| 11 | 0.49 to 0.91 | 1.95 | 0.68 | 0.999 | I 55% |
| 12 | 0.52 to 0.94 | 1.96 | 0.87 | 0.999 | I 56% |
| 13 | 0.56 to 0.99 | 1.93 | 0.70 | 0.999 | I 57% |
| 14 | 0.60 to 1.01 | 1.94 | 0.53 | 0.999 | I 58% |
| 15 | 0.61 to 1.03 | 1.95 | 0.49 | 0.998 | I 59% |
| 16 | 0.64 to 1.06 | 1.99 | 0.62 | 0.998 | I 62% |
| 17 | 0.65 to 1.07 | 2.06 | 0.51 | 0.998 | I 61% |
| 18 | 0.68 to 1.09 | 1.98 | 0.66 | 0.998 | I 61% |
| 19 | 0.71 to 1.11 | 1.95 | 0.59 | 0.998 | I 63% |
| 20 | 0.74 to 1.16 | 2.09 | 0.55 | 0.998 | I 64% |
| 21 | 0.77 to 1.18 | 2.08 | 0.55 | 0.998 | I 64% |
| 22 | 0.80 to 1.21 | 1.96 | 0.37 | 0.998 | I 64% |
| 23 | 0.83 to 1.22 | 1.88 | 0.39 | 0.998 | I 66% |
| 24 | 0.86 to 1.24 | 1.80 | 0.31 | 0.998 | I 67% |
| 25 | 0.90 to 1.26 | 1.84 | 0.31 | 0.997 | I 69% |
| 26 | 0.91 to 1.27 | 1.71 | 0.31 | 0.997 | I 68% |
| 27 | 0.94 to 1.30 | 1.69 | 0.30 | 0.997 | I 67% |
| 28 | 0.99 to 1.32 | 1.64 | 0.20 | 0.997 | I 68% |
| 29 | 1.05 to 1.34 | 1.70 | 0.29 | 0.997 | I 68% |
| 30 | 1.09 to 1.36 | 1.67 | 0.21 | 0.997 | I 68% |
| 31 | 1.11 to 1.38 | 1.76 | 0.17 | 0.997 | I 67% |
| 32 | 1.14 to 1.40 | 1.80 | 0.19 | 0.997 | I 68% |
| 33 | 1.18 to 1.42 | 1.75 | 0.19 | 0.996 | I 69% |
| 34 | 1.21 to 1.45 | 1.77 | 0.25 | 0.996 | I 69% |
| 35 | 1.24 to 1.47 | 1.79 | 0.25 | 0.996 | I 69% |
| 36 | 1.26 to 1.48 | 1.62 | 0.25 | 0.996 | I 72% |
| 37 | 1.28 to 1.50 | 1.68 | 0.25 | 0.996 | I 72% |
| 38 | 1.29 to 1.52 | 1.79 | 0.20 | 0.996 | I 72% |
| 39 | 1.32 to 1.54 | 1.84 | 0.22 | 0.996 | I 72% |
| 40 | 1.35 to 1.57 | 1.65 | 0.28 | 0.995 | I 70% |
| 41 | 1.37 to 1.59 | 1.68 | 0.28 | 0.995 | I 72% |
| 42 | 1.39 to 1.61 | 1.76 | 0.30 | 0.995 | I 74% |
| 43 | 1.41 to 1.64 | 1.78 | 0.28 | 0.995 | I 75% |
| 44 | 1.46 to 1.67 | 1.71 | 0.25 | 0.995 | I 73% |
| 45 | 1.48 to 1.70 | 1.86 | 0.28 | 0.994 | I 72% |
| 46 | 1.51 to 1.75 | 1.55 | 0.31 | 0.994 | I 75% |
| 47 | 1.54 to 1.78 | 1.60 | 0.43 | 0.994 | I 77% |
| 48 | 1.57 to 1.79 | 1.46 | 0.29 | 0.994 | I 76% |
| 49 | 1.63 to 1.81 | 1.50 | 0.22 | 0.994 | I 78% |
| 50 | 1.68 to 1.83 | 1.47 | 0.38 | 0.993 | I 73% |
| 51 | 1.71 to 1.85 | 1.54 | 0.37 | 0.993 | I 76% |
| 52 | 1.74 to 1.87 | 1.64 | 0.34 | 0.993 | I 76% |
| 53 | 1.75 to 1.88 | 1.62 | 0.34 | 0.993 | I 75% |
| 54 | 1.77 to 1.91 | 1.64 | 0.33 | 0.993 | I 76% |
| 55 | 1.79 to 1.94 | 1.52 | 0.29 | 0.993 | I 78% |
| 56 | 1.81 to 1.95 | 1.49 | 0.19 | 0.992 | I 79% |
| 57 | 1.83 to 1.98 | 1.45 | 0.19 | 0.992 | I 83% |
| 58 | 1.86 to 1.99 | 1.45 | 0.16 | 0.992 | I 84% |
| 59 | 1.87 to 2.01 | 1.42 | 0.16 | 0.992 | I 84% |
| 60 | 1.89 to 2.03 | 1.42 | 0.15 | 0.992 | I 86% |
| 61 | 1.90 to 2.05 | 1.39 | 0.13 | 0.992 | I 85% |
| 62 | 1.92 to 2.08 | 1.44 | 0.21 | 0.991 | I 85% |
| 63 | 1.93 to 2.10 | 1.45 | 0.23 | 0.991 | I 86% |
| 64 | 1.95 to 2.14 | 1.55 | 0.20 | 0.991 | I 87% |
| 65 | 1.96 to 2.15 | 1.53 | 0.19 | 0.991 | I 86% |
| 66 | 1.99 to 2.18 | 1.50 | 0.24 | 0.991 | I 86% |
| 67 | 2.01 to 2.20 | 1.62 | 0.33 | 0.990 | I 84% |
| 68 | 2.04 to 2.22 | 1.59 | 0.34 | 0.990 | I 85% |
| 69 | 2.06 to 2.25 | 1.53 | 0.19 | 0.990 | I 84% |
| 70 | 2.08 to 2.28 | 1.50 | 0.17 | 0.990 | I 85% |
| 71 | 2.10 to 2.30 | 1.56 | 0.19 | 0.990 | I 86% |
| 72 | 2.12 to 2.31 | 1.55 | 0.18 | 0.989 | I 87% |
| 73 | 2.15 to 2.33 | 1.54 | 0.14 | 0.989 | I 87% |
| 74 | 2.19 to 2.35 | 1.62 | 0.16 | 0.989 | I 86% |
| 75 | 2.21 to 2.37 | 1.61 | 0.22 | 0.989 | I 86% |
| 76 | 2.24 to 2.39 | 1.57 | 0.17 | 0.989 | I 86% |
| 77 | 2.26 to 2.41 | 1.49 | 0.15 | 0.988 | I 86% |
| 78 | 2.28 to 2.43 | 1.55 | 0.19 | 0.988 | I 86% |
| 79 | 2.31 to 2.46 | 1.41 | 0.19 | 0.988 | I 86% |
| 80 | 2.33 to 2.48 | 1.41 | 0.19 | 0.988 | I 87% |
| 81 | 2.37 to 2.50 | 1.45 | 0.20 | 0.987 | I 87% |
| 82 | 2.40 to 2.51 | 1.45 | 0.19 | 0.987 | I 86% |
| 83 | 2.43 to 2.54 | 1.38 | 0.14 | 0.987 | I 87% |
| 84 | 2.48 to 2.56 | 1.29 | 0.14 | 0.986 | I 87% |
| 85 | 2.52 to 2.59 | 1.28 | 0.09 | 0.986 | I 88% |
| 86 | 2.58 to 2.63 | 1.23 | 0.17 | 0.986 | I 83% |
| 87 | 2.62 to 2.68 | 0.94 | 0.32 | 0.985 | I 86% |
| 88 | 2.66 to 2.71 | 0.96 | 0.24 | 0.985 | I 80% |
| 89 | 2.69 to 2.79 | 1.04 | 0.20 | 0.984 | I 74% |
| 90 | 2.73 to 2.85 | 1.04 | 0.18 | 0.983 | I 75% |
| 91 | 2.79 to 2.87 | 1.10 | 0.19 | 0.983 | I 74% |
| 92 | 2.82 to 2.90 | 1.16 | 0.27 | 0.983 | I 75% |
| 93 | 2.86 to 2.91 | 1.16 | 0.18 | 0.982 | I 73% |
| 94 | 2.89 to 2.92 | 1.20 | 0.12 | 0.982 | I 73% |
| 95 | 2.91 to 2.97 | 1.15 | 0.13 | 0.982 | I 72% |
| 96 | 2.93 to 3.01 | 1.14 | 0.17 | 0.981 | I 71% |
| 97 | 2.95 to 3.04 | 1.18 | 0.20 | 0.981 | I 69% |
| 98 | 2.98 to 3.06 | 1.20 | 0.17 | 0.981 | I 69% |
| 99 | 3.01 to 3.10 | 1.22 | 0.24 | 0.980 | I 67% |
| 100 | 3.04 to 3.12 | 1.29 | 0.22 | 0.980 | I 67% |
| 101 | 3.05 to 3.15 | 1.26 | 0.16 | 0.980 | I 69% |
| 102 | 3.07 to 3.19 | 1.18 | 0.18 | 0.979 | I 68% |
| 103 | 3.10 to 3.22 | 1.24 | 0.25 | 0.979 | I 63% |
| 104 | 3.11 to 3.24 | 1.16 | 0.20 | 0.979 | I 64% |
| 105 | 3.16 to 3.28 | 1.25 | 0.16 | 0.978 | I 69% |
| 106 | 3.20 to 3.32 | 1.12 | 0.18 | 0.978 | I 73% |
| 107 | 3.22 to 3.44 | 1.08 | 0.18 | 0.977 | I 72% |
| 108 | 3.24 to 3.47 | 1.09 | 0.15 | 0.976 | I 71% |
| 109 | 3.26 to 3.51 | 1.14 | 0.15 | 0.976 | I 67% |
| 110 | 3.29 to 3.54 | 1.14 | 0.18 | 0.976 | I 68% |
| 111 | 3.35 to 3.56 | 1.07 | 0.22 | 0.975 | I 67% |
| 112 | 3.37 to 3.60 | 1.11 | 0.23 | 0.975 | I 69% |
| 113 | 3.40 to 3.61 | 1.14 | 0.21 | 0.974 | I 61% |
| 114 | 3.41 to 3.64 | 0.98 | 0.10 | 0.974 | I 57% |
| 115 | 3.44 to 3.66 | 1.03 | 0.10 | 0.974 | I 47% |
| 116 | 3.46 to 3.70 | 0.97 | 0.08 | 0.973 | I 46% |
| 117 | 3.49 to 3.74 | 0.99 | 0.10 | 0.973 | I 52% |
| 118 | 3.55 to 3.76 | 1.03 | 0.10 | 0.972 | I 54% |
| 119 | 3.61 to 3.78 | 1.05 | 0.11 | 0.972 | I 59% |
| 120 | 3.63 to 3.79 | 1.06 | 0.12 | 0.971 | I 56% |
| 121 | 3.70 to 3.82 | 1.18 | 0.27 | 0.970 | I 55% |
| 122 | 3.79 to 3.83 | 0.70 | 0.26 | 0.970 | I 52% |
| 123 | 3.81 to 4.01 | 0.97 | 0.12 | 0.968 | I 40% |
| 124 | 3.83 to 4.03 | 0.94 | 0.17 | 0.968 | I 41% |
| 125 | 3.87 to 4.09 | 0.96 | 0.11 | 0.967 | I 42% |
| 126 | 3.91 to 4.11 | 0.94 | 0.13 | 0.966 | I 44% |
| 127 | 3.95 to 4.13 | 0.89 | 0.13 | 0.966 | I 45% |
| 128 | 4.00 to 4.16 | 0.91 | 0.14 | 0.965 | I 43% |
| 129 | 4.05 to 4.20 | 0.90 | 0.17 | 0.964 | I 43% |
| 130 | 4.09 to 4.23 | 0.86 | 0.11 | 0.964 | I 48% |
| 131 | 4.13 to 4.31 | 0.89 | 0.08 | 0.963 | I 38% |
| 132 | 4.16 to 4.37 | 0.83 | 0.10 | 0.962 | I 36% |
| 133 | 4.24 to 4.41 | 0.81 | 0.10 | 0.961 | I 35% |
| 134 | 4.33 to 4.45 | 0.77 | 0.10 | 0.960 | I 44% |
| 135 | 4.41 to 4.51 | 0.48 | 0.13 | 0.959 | I 58% |
| 136 | 4.50 to 4.58 | 0.49 | 0.12 | 0.957 | I 66% |
| 137 | 4.54 to 4.65 | 0.45 | 0.20 | 0.956 | I 63% |
| 138 | 4.63 to 4.73 | 0.62 | 0.07 | 0.955 | I 59% |
| 139 | 4.65 to 4.88 | 0.57 | 0.16 | 0.953 | I 71% |
| 140 | 4.74 to 4.92 | 0.72 | 0.14 | 0.952 | I 92% |
| 141 | 5.30 to 5.49 | 0.41 | 0.01 | 0.940 | Mn 79% |
| 142 | 5.42 to 5.61 | 0.34 | 0.01 | 0.938 | Mn 79% |
| 143 | 5.50 to 5.71 | 0.57 | 0.02 | 0.936 | Mn 79% |
| 144 | 5.58 to 5.81 | 0.51 | 0.02 | 0.934 | Mn 79% |

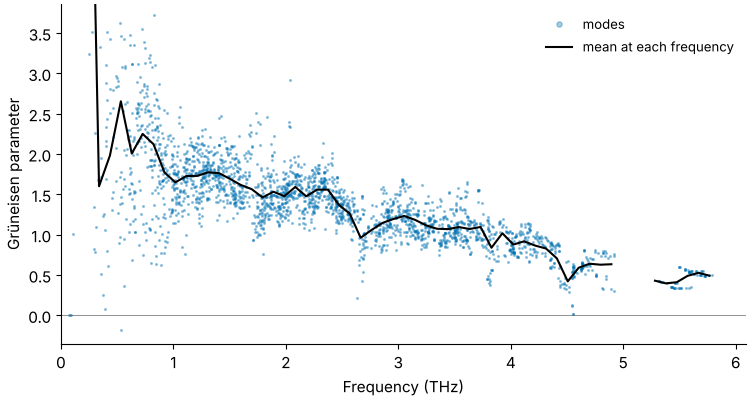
The volume Grüneisen parameters of 2,500 modes of S14 picked at random from the mesh, of which 39 lie outside the plot. A positive one softens as the crystal swells. Modes with a negative one hold 0.6% of the heat capacity at 300 K.

#### Expansion to first order

Warming at a fixed cell builds up a thermal pressure, positive in compression, whose slope with temperature is Σ c·γᵢ/V over the modes, where c is a mode's heat capacity. Letting the cell yield turns that into α = S·Σ c·γ/V. At 300 K, Cv = 2.9450 k per atom and V = 35.435 Å³ per atom, so Cv/V = 1.1475 MPa/K.

| Direction | γ, weighted by heat capacity | Thermal pressure's slope (MPa/K) | α (10⁻⁶/K) |
| --- | --- | --- | --- |
| xx | 1.373 | 1.576 | 16.34 |
| yy | 1.760 | 2.020 | 45.91 |
| zz | 1.287 | 1.477 | 29.56 |
| yz | 0.153 | 0.175 | 40.11 |
| xz | −0.093 | −0.107 | −34.49 |
| xy | 0.047 | 0.054 | 11.28 |

The first three add up to a volume coefficient of 91.8×10⁻⁶/K, and the shears are engineering strains. The tensor's principal values are −1.4, 33.2, 60.1×10⁻⁶/K. Zero-point motion alone swells the static cell by 0.44% in volume. The heat capacity at constant pressure adds T·V·α·C·α, which is 0.1336 k per atom at 300 K.

| T (K) | γ = αBV/Cv | α along a (10⁻⁶/K) | along b | along c | α volume | Volume over the static one (%) | Cp (J/(K mol of atoms)) |
| --- | --- | --- | --- | --- | --- | --- | --- |
| 30 | 1.758 | 0.61 | 31.50 | 21.24 | 48.52 | 0.508 | 10.320 |
| 40 | 1.639 | 4.14 | 36.01 | 25.32 | 59.87 | 0.563 | 13.681 |
| 50 | 1.568 | 7.06 | 38.74 | 28.09 | 67.92 | 0.627 | 16.243 |
| 75 | 1.481 | 11.49 | 42.25 | 31.84 | 79.28 | 0.813 | 20.152 |
| 100 | 1.445 | 13.58 | 43.84 | 33.51 | 84.54 | 1.018 | 22.122 |
| 125 | 1.426 | 14.65 | 44.68 | 34.38 | 87.31 | 1.234 | 23.228 |
| 150 | 1.416 | 15.27 | 45.18 | 34.87 | 88.91 | 1.454 | 23.920 |
| 200 | 1.405 | 15.90 | 45.71 | 35.38 | 90.58 | 1.903 | 24.741 |
| 250 | 1.400 | 16.20 | 45.97 | 35.63 | 91.38 | 2.358 | 25.237 |
| 300 | 1.397 | 16.36 | 46.11 | 35.76 | 91.82 | 2.817 | 25.597 |
| 350 | 1.395 | 16.46 | 46.20 | 35.84 | 92.09 | 3.276 | 25.891 |
| 400 | 1.394 | 16.53 | 46.26 | 35.90 | 92.27 | 3.737 | 26.149 |
| 450 | 1.394 | 16.57 | 46.30 | 35.93 | 92.39 | 4.199 | 26.385 |
| 500 | 1.393 | 16.61 | 46.33 | 35.96 | 92.47 | 4.661 | 26.609 |

Under 30 K the mesh is too coarse for the few modes that count. By 600 K the strain from warming has passed 1.7% in the mean or 3% in one direction, and a theory of first order gives no value.

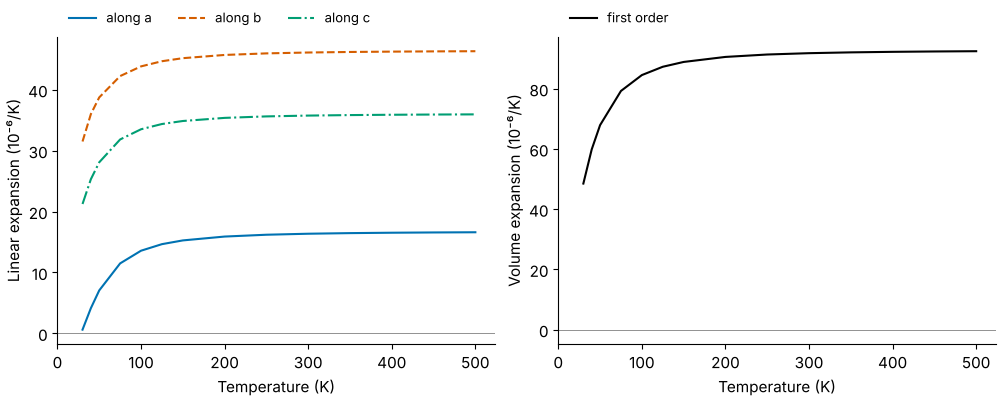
The coefficients of thermal expansion of S14, along the conventional cell's axes to first order (left) and of its volume (right). The first-order curves end before the strain from warming passes 1.7% in the mean or 3% in one direction.

#### The quasi-harmonic approximation over volume

At each of these volumes the cell's shape and the atoms were relaxed in the static potential, and the phonons were calculated again. Energies are in meV per atom, the static one being measured from the static minimum.

| Change (%) | Volume (Å³/atom) | Static energy | Static pressure (GPa) | Lowest mode (THz) | Mean (THz) | Phonons' free energy at 0 K | 300 K | 600 K | 900 K | In the fit |
| --- | --- | --- | --- | --- | --- | --- | --- | --- | --- | --- |
| −3.5 | 34.195 | 2.62 | 0.712 | 0.26i | 2.520 | 15.63 | −82.47 | −273.33 | −504.50 | no |
| −2.0 | 34.726 | 0.82 | 0.380 | 0.28i | 2.475 | 15.36 | −83.94 | −276.20 | −508.78 | no |
| −1.0 | 35.081 | 0.20 | 0.182 | 0.29i | 2.446 | 15.17 | −84.93 | −278.13 | −511.62 | no |
| 0.0 | 35.435 | 0.00 | 0.000 | 0.31i | 2.417 | 14.99 | −85.84 | −279.84 | −514.09 | no |
| 1.0 | 35.789 | 0.19 | −0.168 | 0.33i | 2.391 | 14.84 | −86.52 | −281.09 | −515.89 | no |
| 2.0 | 36.144 | 0.73 | −0.323 | 0.34i | 2.366 | 14.68 | −87.46 | −282.94 | −518.66 | no |
| 3.5 | 36.675 | 2.16 | −0.530 | 0.36i | 2.331 | 14.46 | −88.73 | −285.40 | −522.29 | no |
| 5.0 | 37.207 | 4.21 | −0.701 | 0.37i | 2.298 | 14.26 | −90.14 | −288.21 | −526.52 | no |
| 7.0 | 37.915 | 7.67 | −0.858 | 0.39i | 2.268 | 14.07 | −91.48 | −290.88 | −530.51 | no |
| 9.5 | 38.801 | 12.07 | −0.937 | 0.38i | 2.248 | 13.95 | −92.24 | −292.32 | −532.60 | no |

Modes that are imaginary or under 0.1 THz are left out of the sums, and take their entropy with them. So the fit uses the longest run of volumes round the static one in which a real lowest mode keeps a third of its frequency, the share that is left out changes by under 0.05%, the cell relaxed, and the results lie on smooth curves.

Fewer than five volumes remain, or the least free energy lies outside them even at 0 K, so this route gives no value.

#### Error bars

The first-order calculation was repeated with a supercell of 192 atoms, a mesh of 14×4×2 and strains of ±1.0%. Its lowest mode is 0.42i THz. At 300 K the two runs give the following.

| Run | α along a (10⁻⁶/K) | along b | along c | α volume | γ = αBV/Cv | Static B (GPa) | Cp (J/(K mol of atoms)) | Entropy (J/(K mol of atoms)) |
| --- | --- | --- | --- | --- | --- | --- | --- | --- |
| Main | 16.36 | 46.11 | 35.76 | 91.82 | 1.40 | 17.46 | 25.60 | 52.88 |
| Repeated | 14.81 | 47.98 | 33.29 | 89.60 | 1.37 | 17.54 | 25.52 | 52.78 |

The potential was tested against r²SCAN+rVV10 (with 2 of the cell's spins up and 2 down, and U = 1.80 eV on Mn, from the calculation of U) in a cell of 48 atoms of S14, at rest and with every atom moved at random by about 0.06 Å along each axis, one way and then the opposite way. The part of the forces that changes sign is harmonic, and the part that keeps its sign is anharmonic.

| Part | DFT's rms force (eV/Å) | The potential's over DFT's, by least squares | Rms miss |
| --- | --- | --- | --- |
| Harmonic | 0.2298 | 0.97 | 6% |
| Anharmonic | 0.0457 | 1.01 | 6% |

Scaling each set of constants to match DFT gives a further row. The expansion goes as the cubic constants over the square of the harmonic ones, γ as their plain ratio, B as the harmonic ones, and the entropy as −1.5R times their logarithm.

| Value | Source | Arithmetic | Change |
| --- | --- | --- | --- |
| Volume expansion, first order (10⁻⁶/K) | supercell, mesh and strain | 89.60 − 91.82 | −2.22 |
| Volume expansion, first order (10⁻⁶/K) | the overall force ratio to DFT | 91.82 × (0.97²/1.01 − 1) | −6.28 |
| Grüneisen parameter, αBV/Cv | supercell, mesh and strain | 1.37 − 1.40 | −0.03 |
| Grüneisen parameter, αBV/Cv | the overall force ratio to DFT | 1.40 × (0.97/1.01 − 1) | −0.06 |
| Cp (J/(K mol of atoms)) | supercell, mesh and strain | 25.52 − 25.60 | −0.08 |
| Cp (J/(K mol of atoms)) | the expansion's bar | 2 × 6.66/94.71 × 1.11, which is Cp − Cv; 94.71 is the sum of the principal expansions without their signs | 0.16 |
| Vibrational entropy (J/(K mol of atoms)) | supercell, mesh and strain | 52.78 − 52.88 | −0.10 |
| Vibrational entropy (J/(K mol of atoms)) | the overall force ratio to DFT | 1.5R × ln 0.97 | −0.38 |
| Static bulk modulus (GPa) | supercell, mesh and strain | 17.54 − 17.46 | 0.08 |
| Static bulk modulus (GPa) | the overall force ratio to DFT | 17.46 × (1/0.97 − 1) | 0.54 |

A value's bar is the root of the sum of the squares of its changes, and at least one in the last place that is printed.

### The polymorph's values

| At 300 K | Value | Error bar | The bar covers |
| --- | --- | --- | --- |
| Volume expansion, first order (10⁻⁶/K) | 91.8 | ±6.7 | supercell, mesh and strain; the overall force ratio to DFT |
| Grüneisen parameter, αBV/Cv | 1.40 | ±0.07 | supercell, mesh and strain; the overall force ratio to DFT |
| Cp (J/(K mol of atoms)) | 25.60 | ±0.18 | supercell, mesh and strain; the expansion's bar |
| Vibrational entropy (J/(K mol of atoms)) | 52.88 | ±0.39 | supercell, mesh and strain; the overall force ratio to DFT |
| Static bulk modulus (GPa) | 17.5 | ±0.5 | supercell, mesh and strain; the overall force ratio to DFT |
| Cp (J/(g K)) | 0.224 | ±0.002 | supercell, mesh and strain; the expansion's bar |
| Debye temperature of the hot limit, from the mean square frequency (K) | 169 | not calculated | nothing |

The linear expansion of S14 at 300 K, to first order and in 10⁻⁶/K, is:

| Run | Along a | Along b | Along c | Least principal value | Middle | Greatest |
| --- | --- | --- | --- | --- | --- | --- |
| Main | 16.4 | 46.1 | 35.8 | −1.4 | 33.2 | 60.1 |
| Repeated with other settings | 14.8 | 48.0 | 33.3 | 8.4 | 21.9 | 59.4 |

As a test, six supercells were drawn from the harmonic phonons' own distribution of displacements, with zero-point motion. This is the rms force that the harmonic constants miss in them, as a share of the whole, at the first of 100, 300 and 600 K where it passes 40%. A large share need not shift an element's mean frequency much.

| T (K) | All atoms of S14 | Mn | Sr | Ag | I |
| --- | --- | --- | --- | --- | --- |
| 100 | 30% | 23% | 21% | 45% | 28% |
| 300 | 58% | 40% | 40% | 80% | 51% |

No bar covers anharmonicity beyond the quasi-harmonic level or the functional's error. The test against DFT enters only as overall ratios of the forces in a fixed cell, and strains nothing, so the potential's error can be far over these bars, most of all in the bulk modulus. For S14 the route over volume gave too little to compare with, so the expansion's bar lacks the two theories' difference, which may be its largest part. With the force constants interpolated between the supercell's own wave vectors, S14 has imaginary modes down to 0.32i THz, which are left out of any sum that meets them. At q = (−2/11, −1/11, 1/11) in the conventional cell's reciprocal axes, interpolation gives 0.32i THz, and a supercell that holds that wave vector gives 0.32 THz. So that mode is an artefact of the interpolation. False softness tends to overstate the atoms' thermal motion, and makes other values that hang on the lowest modes less sure. The potential has no spins, so magnetic order, its heat capacity and its coupling to the lattice are left out. In S14 58% of the rms force at 300 K isn't harmonic, so its values at that temperature and above are rough. For Ag in S14 45% of the rms force isn't harmonic at 100 K, so that element's motion is rough from there. No separate long-range electric term is added to the phonons, so the splitting of longitudinal from transverse optical modes is missing at Γ and rough near it. Values above room temperature assume that the phase survives.

## Thermal conductivity of the lattice of polymorph S14

The phonons here are calculated in the learned interatomic potential that was used for the structure search.

Phonons carry heat in two ways. Each mode travels as a particle until it is scattered, which gives κ = Σ c·v·v·τ/V from its heat capacity c, group velocity v and lifetime τ. Where branches lie closer together than their widths, heat also passes between them like a wave. That second part, the coherence, comes from the terms of the Green–Kubo formula that join two different branches at one wave vector, each weighted by a Lorentzian of their difference in frequency with the sum of their widths. It is negligible in simple crystals, but its share grows with temperature, and it can dominate in large or soft cells. Both need the modes' widths, and so the cubic part of the energy.

### Polymorph S14

The structure (48 atoms in the primitive cell) is at rest in the potential, and its harmonic constants come from a supercell of 240 atoms.

#### How anharmonic it is

Six supercells were drawn at each temperature from the harmonic phonons' own distribution of displacements, with zero-point motion and without modes under 0.3 THz. The measure is the rms of the force that the harmonic constants miss, over the rms of the whole force. Perturbation theory is taken here to be rough where that passes 0.4.

| T (K) | All atoms | Mn | Sr | Ag | I |
| --- | --- | --- | --- | --- | --- |
| 100 | 0.300 | 0.233 | 0.207 | 0.451 | 0.278 |
| 300 | 0.578 | 0.400 | 0.398 | 0.800 | 0.510 |
| 600 | 0.649 | 0.566 | 0.478 | 0.843 | 0.595 |

#### Third-order force constants

Each atom of the primitive cell was moved by ±0.03 Å along each axis, together with each atom within 6.70 Å of it, in a supercell of 192 atoms. That took 58,320 supercells. From the force F on a third atom, Φ = −[F(+,+) − F(+,−) − F(−,+) + F(−,−)]/(4h²), where h is the step. The constants were kept for the 26,208 ordered sets of three atoms, the first in the primitive cell, that all lie within that range of one another. They should not depend on the order of the three, and averaging over the orders changed them by 2.90%. They should also sum to zero over any one atom, since moving the whole crystal costs nothing. The cut-off breaks that rule slightly, and restoring it changed them by 2.03%.

#### Widths

A mode decays into two others, or merges with one, at a rate given by the golden rule, and its width is that rate over 2π. The sum runs over a mesh of 72 wave vectors, of which 38 are distinct, with tetrahedra for the conservation of energy. Natural isotopes add a width that doesn't depend on temperature. Widths here are full widths in THz, and a lifetime is τ = 1/(2π × width). These are the optical modes at Γ. The rule fails for a mode that is wider than its frequency, and overstates the isotopes' width in a flat branch. No separate long-range electric term is added to the phonons, so the splitting of longitudinal from transverse optical modes is missing at Γ and rough near it.

| Mode | THz | Width at 100 K | 300 K | 600 K | From isotopes | Lifetime at 300 K (ps) |
| --- | --- | --- | --- | --- | --- | --- |
| 4 | 0.26 | 0.1228 | overdamped | overdamped | 0.0000 | overdamped |
| 5 | 0.29 | overdamped | overdamped | overdamped | 0.0000 | overdamped |
| 6 | 0.34 | 0.1402 | overdamped | overdamped | 0.0000 | overdamped |
| 7 | 0.35 | 0.0608 | 0.1864 | overdamped | 0.0000 | 0.854 |
| 8 | 0.38 | 0.0530 | 0.1627 | 0.3262 | 0.0000 | 0.978 |
| 9 | 0.39 | 0.0491 | 0.1502 | 0.3009 | 0.0000 | 1.06 |
| 10 | 0.43 | 0.0617 | 0.1879 | 0.3763 | 0.0000 | 0.847 |
| 11 | 0.48 | 0.1177 | 0.3555 | overdamped | 0.0000 | 0.448 |
| 12 | 0.53 | 0.1327 | 0.4037 | overdamped | 0.0000 | 0.394 |
| 13 | 0.57 | 0.2116 | overdamped | overdamped | 0.0000 | overdamped |
| 14 | 0.61 | 0.0701 | 0.2130 | 0.4266 | 0.0000 | 0.747 |
| 15 | 0.62 | 0.0661 | 0.2027 | 0.4063 | 0.0000 | 0.785 |
| 16 | 0.64 | 0.0743 | 0.2276 | 0.4561 | 0.0000 | 0.699 |
| 17 | 0.69 | 0.0741 | 0.2263 | 0.4535 | 0.0000 | 0.703 |
| 18 | 0.70 | 0.0663 | 0.2015 | 0.4034 | 0.0000 | 0.790 |
| 19 | 0.76 | 0.0286 | 0.0880 | 0.1764 | 0.0000 | 1.81 |
| 20 | 0.80 | 0.0902 | 0.2745 | 0.5498 | 0.0000 | 0.580 |
| 21 | 0.82 | 0.0811 | 0.2467 | 0.4941 | 0.0000 | 0.645 |
| 22 | 0.87 | 0.1225 | 0.3711 | 0.7430 | 0.0000 | 0.429 |
| 23 | 0.90 | 0.1034 | 0.3134 | 0.6275 | 0.0000 | 0.508 |
| 24 | 0.92 | 0.0492 | 0.1520 | 0.3049 | 0.0000 | 1.05 |
| 25 | 0.95 | 0.0579 | 0.1789 | 0.3589 | 0.0000 | 0.889 |
| 26 | 1.00 | 0.0553 | 0.1711 | 0.3432 | 0.0000 | 0.930 |
| 27 | 1.01 | 0.1222 | 0.3691 | 0.7388 | 0.0000 | 0.431 |
| 28 | 1.03 | 0.0568 | 0.1751 | 0.3512 | 0.0000 | 0.909 |
| 29 | 1.04 | 0.0475 | 0.1475 | 0.2962 | 0.0000 | 1.08 |
| 30 | 1.07 | 0.1113 | 0.3372 | 0.6751 | 0.0000 | 0.472 |
| 31 | 1.11 | 0.1194 | 0.3611 | 0.7227 | 0.0000 | 0.441 |
| 32 | 1.16 | 0.0517 | 0.1593 | 0.3195 | 0.0000 | 0.999 |
| 33 | 1.18 | 0.0563 | 0.1732 | 0.3472 | 0.0000 | 0.919 |
| 34 | 1.22 | 0.0757 | 0.2333 | 0.4679 | 0.0000 | 0.682 |
| 35 | 1.25 | 0.1057 | 0.3234 | 0.6482 | 0.0000 | 0.492 |
| 36 | 1.27 | 0.0671 | 0.2070 | 0.4152 | 0.0000 | 0.769 |
| 37 | 1.28 | 0.0919 | 0.2806 | 0.5622 | 0.0001 | 0.567 |
| 38 | 1.30 | 0.0628 | 0.1924 | 0.3857 | 0.0000 | 0.827 |
| 39 | 1.33 | 0.0973 | 0.2980 | 0.5973 | 0.0000 | 0.534 |
| 40 | 1.36 | 0.1980 | 0.6008 | 1.2029 | 0.0001 | 0.265 |
| 41 | 1.38 | 0.0666 | 0.2039 | 0.4087 | 0.0000 | 0.780 |
| 42 | 1.41 | 0.1488 | 0.4539 | 0.9093 | 0.0001 | 0.351 |
| 43 | 1.47 | 0.0947 | 0.2889 | 0.5789 | 0.0000 | 0.551 |
| 44 | 1.50 | 0.0844 | 0.2590 | 0.5191 | 0.0000 | 0.615 |
| 45 | 1.52 | 0.1257 | 0.3838 | 0.7691 | 0.0000 | 0.415 |
| 46 | 1.54 | 0.0642 | 0.1974 | 0.3957 | 0.0000 | 0.806 |
| 47 | 1.55 | 0.1219 | 0.3724 | 0.7462 | 0.0000 | 0.427 |
| 48 | 1.58 | 0.0890 | 0.2736 | 0.5486 | 0.0000 | 0.582 |
| 49 | 1.63 | 0.2191 | 0.6656 | 1.3328 | 0.0000 | 0.239 |
| 50 | 1.68 | 0.1015 | 0.3128 | 0.6272 | 0.0000 | 0.509 |
| 51 | 1.72 | 0.2401 | 0.7329 | 1.4683 | 0.0002 | 0.217 |
| 52 | 1.75 | 0.1332 | 0.4074 | 0.8165 | 0.0001 | 0.391 |
| 53 | 1.76 | 0.1534 | 0.4686 | 0.9389 | 0.0000 | 0.340 |
| 54 | 1.78 | 0.2796 | 0.8481 | 1.6981 | 0.0001 | 0.188 |
| 55 | 1.80 | 0.1065 | 0.3275 | 0.6565 | 0.0000 | 0.486 |
| 56 | 1.81 | 0.2217 | 0.6739 | 1.3496 | 0.0000 | 0.236 |
| 57 | 1.85 | 0.0758 | 0.2352 | 0.4720 | 0.0000 | 0.677 |
| 58 | 1.86 | 0.0790 | 0.2459 | 0.4937 | 0.0000 | 0.647 |
| 59 | 1.87 | 0.1200 | 0.3676 | 0.7368 | 0.0000 | 0.433 |
| 60 | 1.89 | 0.0819 | 0.2558 | 0.5137 | 0.0000 | 0.622 |
| 61 | 1.90 | 0.1077 | 0.3321 | 0.6660 | 0.0000 | 0.479 |
| 62 | 1.91 | 0.1272 | 0.3924 | 0.7871 | 0.0000 | 0.406 |
| 63 | 1.94 | 0.0797 | 0.2475 | 0.4967 | 0.0000 | 0.643 |
| 64 | 1.95 | 0.0895 | 0.2764 | 0.5544 | 0.0000 | 0.576 |
| 65 | 1.97 | 0.1083 | 0.3341 | 0.6702 | 0.0000 | 0.476 |
| 66 | 1.99 | 0.1117 | 0.3402 | 0.6814 | 0.0000 | 0.468 |
| 67 | 2.02 | 0.3820 | 1.1548 | overdamped | 0.0000 | 0.138 |
| 68 | 2.05 | 0.3023 | 0.9135 | 1.8284 | 0.0000 | 0.174 |
| 69 | 2.06 | 0.1644 | 0.5015 | 1.0047 | 0.0000 | 0.317 |
| 70 | 2.07 | 0.5073 | 1.5269 | overdamped | 0.0000 | 0.104 |
| 71 | 2.11 | 0.2052 | 0.6208 | 1.2427 | 0.0000 | 0.256 |
| 72 | 2.12 | 0.1794 | 0.5452 | 1.0918 | 0.0000 | 0.292 |
| 73 | 2.17 | 0.3175 | 0.9562 | 1.9133 | 0.0000 | 0.166 |
| 74 | 2.19 | 0.2730 | 0.8239 | 1.6488 | 0.0000 | 0.193 |
| 75 | 2.23 | 0.2148 | 0.6475 | 1.2957 | 0.0001 | 0.246 |
| 76 | 2.24 | 0.1659 | 0.5004 | 1.0013 | 0.0000 | 0.318 |
| 77 | 2.27 | 0.1983 | 0.6027 | 1.2070 | 0.0000 | 0.264 |
| 78 | 2.29 | 0.3278 | 0.9835 | 1.9671 | 0.0000 | 0.162 |
| 79 | 2.31 | 0.1753 | 0.5304 | 1.0618 | 0.0000 | 0.300 |
| 80 | 2.33 | 0.1664 | 0.5033 | 1.0074 | 0.0000 | 0.316 |
| 81 | 2.38 | 0.1379 | 0.4187 | 0.8383 | 0.0000 | 0.380 |
| 82 | 2.41 | 0.3179 | 0.9571 | 1.9149 | 0.0000 | 0.166 |
| 83 | 2.44 | 0.3538 | 1.0583 | 2.1162 | 0.0001 | 0.150 |
| 84 | 2.51 | 0.1013 | 0.3064 | 0.6134 | 0.0000 | 0.519 |
| 85 | 2.56 | 0.1482 | 0.4455 | 0.8913 | 0.0000 | 0.357 |
| 86 | 2.58 | 0.2881 | 0.8673 | 1.7353 | 0.0000 | 0.183 |
| 87 | 2.62 | 0.3347 | 1.0080 | 2.0169 | 0.0000 | 0.158 |
| 88 | 2.69 | 0.3410 | 1.0302 | 2.0619 | 0.0001 | 0.154 |
| 89 | 2.75 | 0.2174 | 0.6559 | 1.3126 | 0.0002 | 0.243 |
| 90 | 2.78 | 0.0924 | 0.2773 | 0.5546 | 0.0000 | 0.574 |
| 91 | 2.80 | 0.2072 | 0.6199 | 1.2394 | 0.0001 | 0.257 |
| 92 | 2.84 | 0.1164 | 0.3500 | 0.7003 | 0.0000 | 0.455 |
| 93 | 2.87 | 0.2808 | 0.8380 | 1.6752 | 0.0002 | 0.190 |
| 94 | 2.91 | 0.2585 | 0.7768 | 1.5540 | 0.0001 | 0.205 |
| 95 | 2.97 | 0.1852 | 0.5560 | 1.1122 | 0.0000 | 0.286 |
| 96 | 2.98 | 0.2760 | 0.8280 | 1.6561 | 0.0002 | 0.192 |
| 97 | 3.03 | 0.1636 | 0.4960 | 0.9932 | 0.0000 | 0.321 |
| 98 | 3.05 | 0.2002 | 0.5979 | 1.1954 | 0.0001 | 0.266 |
| 99 | 3.07 | 0.2206 | 0.6598 | 1.3194 | 0.0002 | 0.241 |
| 100 | 3.09 | 0.1362 | 0.4131 | 0.8272 | 0.0000 | 0.385 |
| 101 | 3.09 | 0.1541 | 0.4644 | 0.9292 | 0.0001 | 0.343 |
| 102 | 3.12 | 0.2054 | 0.6155 | 1.2310 | 0.0001 | 0.259 |
| 103 | 3.16 | 0.1526 | 0.4598 | 0.9201 | 0.0001 | 0.346 |
| 104 | 3.21 | 0.1594 | 0.4749 | 0.9494 | 0.0001 | 0.335 |
| 105 | 3.23 | 0.1766 | 0.5285 | 1.0568 | 0.0001 | 0.301 |
| 106 | 3.24 | 0.1600 | 0.4827 | 0.9662 | 0.0000 | 0.330 |
| 107 | 3.29 | 0.1433 | 0.4298 | 0.8597 | 0.0000 | 0.370 |
| 108 | 3.32 | 0.4495 | 1.3502 | 2.7007 | 0.0001 | 0.118 |
| 109 | 3.36 | 0.2891 | 0.8616 | 1.7222 | 0.0001 | 0.185 |
| 110 | 3.39 | 0.5066 | 1.5137 | 3.0263 | 0.0003 | 0.105 |
| 111 | 3.42 | 0.2094 | 0.6231 | 1.2453 | 0.0002 | 0.255 |
| 112 | 3.48 | 0.1590 | 0.4698 | 0.9382 | 0.0001 | 0.339 |
| 113 | 3.52 | 0.1559 | 0.4621 | 0.9230 | 0.0001 | 0.344 |
| 114 | 3.54 | 0.0667 | 0.1955 | 0.3901 | 0.0005 | 0.812 |
| 115 | 3.56 | 0.0713 | 0.2094 | 0.4180 | 0.0011 | 0.756 |
| 116 | 3.57 | 0.1409 | 0.4144 | 0.8273 | 0.0009 | 0.383 |
| 117 | 3.59 | 0.3170 | 0.9368 | 1.8710 | 0.0002 | 0.170 |
| 118 | 3.64 | 0.0880 | 0.2583 | 0.5155 | 0.0007 | 0.615 |
| 119 | 3.71 | 0.1016 | 0.2955 | 0.5892 | 0.0005 | 0.538 |
| 120 | 3.77 | 0.1059 | 0.3074 | 0.6128 | 0.0004 | 0.517 |
| 121 | 3.79 | 0.1175 | 0.3432 | 0.6847 | 0.0015 | 0.462 |
| 122 | 3.81 | 0.2119 | 0.6181 | 1.2329 | 0.0037 | 0.256 |
| 123 | 3.84 | 0.1056 | 0.3061 | 0.6103 | 0.0018 | 0.517 |
| 124 | 3.91 | 0.0877 | 0.2550 | 0.5085 | 0.0010 | 0.622 |
| 125 | 3.99 | 0.1250 | 0.3684 | 0.7356 | 0.0012 | 0.431 |
| 126 | 4.03 | 0.1397 | 0.4086 | 0.8152 | 0.0028 | 0.387 |
| 127 | 4.05 | 0.0909 | 0.2628 | 0.5238 | 0.0004 | 0.605 |
| 128 | 4.09 | 0.1635 | 0.4768 | 0.9511 | 0.0001 | 0.334 |
| 129 | 4.17 | 0.1619 | 0.4679 | 0.9326 | 0.0007 | 0.340 |
| 130 | 4.20 | 0.1654 | 0.4793 | 0.9554 | 0.0004 | 0.332 |
| 131 | 4.27 | 0.2359 | 0.6861 | 1.3680 | 0.0007 | 0.232 |
| 132 | 4.35 | 0.3325 | 0.9733 | 1.9420 | 0.0007 | 0.163 |
| 133 | 4.38 | 0.3028 | 0.8912 | 1.7793 | 0.0002 | 0.179 |
| 134 | 4.44 | 0.2042 | 0.5851 | 1.1650 | 0.0001 | 0.272 |
| 135 | 4.51 | 0.1563 | 0.4566 | 0.9108 | 0.0003 | 0.348 |
| 136 | 4.58 | 0.1768 | 0.5107 | 1.0178 | 0.0001 | 0.312 |
| 137 | 4.65 | 0.1183 | 0.3396 | 0.6762 | 0.0010 | 0.467 |
| 138 | 4.71 | 0.2155 | 0.6248 | 1.2455 | 0.0042 | 0.253 |
| 139 | 4.87 | 0.5490 | 1.6167 | 3.2275 | 0.0000 | 0.0984 |
| 140 | 4.93 | 0.2522 | 0.7243 | 1.4424 | 0.0000 | 0.220 |
| 141 | 5.49 | 0.1073 | 0.2918 | 0.5777 | 0.0000 | 0.546 |
| 142 | 5.61 | 0.1061 | 0.2920 | 0.5789 | 0.0000 | 0.545 |
| 143 | 5.71 | 0.0860 | 0.2345 | 0.4645 | 0.0000 | 0.679 |
| 144 | 5.83 | 0.0833 | 0.2280 | 0.4517 | 0.0000 | 0.698 |

Over the whole mesh at 300 K, with the branches numbered by frequency and the means weighted by heat capacity:

| Branch | Mean THz | Heat capacity (kJ/(m³ K)) | Mean speed (km/s) | Mean width (THz) | Particle conductivity (mW/(m K)) |
| --- | --- | --- | --- | --- | --- |
| 1 | 0.25 | 6.0 | 1.424 | overdamped | 4.5 |
| 2 | 0.31 | 7.1 | 0.486 | overdamped | 0.6 |
| 3 | 0.37 | 8.0 | 0.577 | 0.2045 | 1.8 |
| 4 | 0.46 | 8.1 | 0.439 | 0.3835 | 0.5 |
| 5 | 0.51 | 8.1 | 0.461 | 0.4375 | 0.5 |
| 6 | 0.56 | 8.1 | 0.297 | 0.2908 | 0.3 |
| 7 | 0.60 | 8.1 | 0.391 | 0.3267 | 0.3 |
| 8 | 0.63 | 8.1 | 0.392 | 0.2913 | 0.5 |
| 9 | 0.67 | 8.1 | 0.404 | 0.2452 | 0.4 |
| 10 | 0.71 | 8.1 | 0.427 | 0.2234 | 0.4 |
| 11 | 0.74 | 8.1 | 0.408 | 0.2103 | 0.5 |
| 12 | 0.77 | 8.1 | 0.393 | 0.2381 | 0.4 |
| 13 | 0.79 | 8.1 | 0.408 | 0.2353 | 0.4 |
| 14 | 0.82 | 8.1 | 0.371 | 0.2231 | 0.4 |
| 15 | 0.84 | 8.1 | 0.372 | 0.1912 | 0.4 |
| 16 | 0.87 | 8.1 | 0.394 | 0.2171 | 0.4 |
| 17 | 0.89 | 8.1 | 0.350 | 0.2418 | 0.4 |
| 18 | 0.91 | 8.1 | 0.373 | 0.2392 | 0.4 |
| 19 | 0.94 | 8.1 | 0.412 | 0.2498 | 0.5 |
| 20 | 0.96 | 8.1 | 0.370 | 0.2390 | 0.3 |
| 21 | 0.99 | 8.1 | 0.376 | 0.2664 | 0.4 |
| 22 | 1.02 | 8.1 | 0.388 | 0.2683 | 0.4 |
| 23 | 1.05 | 8.1 | 0.325 | 0.2633 | 0.2 |
| 24 | 1.07 | 8.1 | 0.352 | 0.2279 | 0.3 |
| 25 | 1.10 | 8.1 | 0.355 | 0.2137 | 0.3 |
| 26 | 1.13 | 8.1 | 0.363 | 0.2284 | 0.4 |
| 27 | 1.15 | 8.1 | 0.363 | 0.2258 | 0.4 |
| 28 | 1.18 | 8.1 | 0.338 | 0.2247 | 0.4 |
| 29 | 1.20 | 8.1 | 0.272 | 0.2631 | 0.2 |
| 30 | 1.22 | 8.1 | 0.252 | 0.2383 | 0.1 |
| 31 | 1.25 | 8.1 | 0.318 | 0.2238 | 0.3 |
| 32 | 1.28 | 8.1 | 0.248 | 0.1918 | 0.2 |
| 33 | 1.30 | 8.1 | 0.245 | 0.1983 | 0.2 |
| 34 | 1.33 | 8.1 | 0.259 | 0.2153 | 0.2 |
| 35 | 1.35 | 8.1 | 0.226 | 0.2334 | 0.1 |
| 36 | 1.37 | 8.1 | 0.249 | 0.2153 | 0.2 |
| 37 | 1.40 | 8.1 | 0.202 | 0.2158 | 0.1 |
| 38 | 1.42 | 8.1 | 0.222 | 0.2540 | 0.1 |
| 39 | 1.44 | 8.1 | 0.211 | 0.2635 | 0.1 |
| 40 | 1.47 | 8.1 | 0.219 | 0.2880 | 0.1 |
| 41 | 1.49 | 8.1 | 0.241 | 0.2875 | 0.1 |
| 42 | 1.52 | 8.1 | 0.224 | 0.3244 | 0.1 |
| 43 | 1.54 | 8.1 | 0.237 | 0.3513 | 0.1 |
| 44 | 1.58 | 8.1 | 0.252 | 0.4057 | 0.1 |
| 45 | 1.62 | 8.1 | 0.240 | 0.5013 | 0.1 |
| 46 | 1.65 | 8.1 | 0.301 | 0.3345 | 0.2 |
| 47 | 1.67 | 8.1 | 0.222 | 0.3963 | 0.1 |
| 48 | 1.70 | 8.1 | 0.206 | 0.3204 | 0.1 |
| 49 | 1.73 | 8.1 | 0.187 | 0.4609 | 0.1 |
| 50 | 1.76 | 8.1 | 0.177 | 0.5710 | 0.0 |
| 51 | 1.78 | 8.1 | 0.154 | 0.5832 | 0.0 |
| 52 | 1.80 | 8.1 | 0.133 | 0.5703 | 0.0 |
| 53 | 1.82 | 8.1 | 0.161 | 0.6258 | 0.0 |
| 54 | 1.84 | 8.1 | 0.151 | 0.6533 | 0.0 |
| 55 | 1.86 | 8.1 | 0.153 | 0.5801 | 0.0 |
| 56 | 1.88 | 8.1 | 0.147 | 0.5246 | 0.0 |
| 57 | 1.91 | 8.1 | 0.184 | 0.4039 | 0.1 |
| 58 | 1.93 | 8.1 | 0.121 | 0.3830 | 0.0 |
| 59 | 1.95 | 8.1 | 0.152 | 0.3754 | 0.0 |
| 60 | 1.97 | 8.1 | 0.156 | 0.4015 | 0.0 |
| 61 | 1.99 | 8.0 | 0.167 | 0.4036 | 0.0 |
| 62 | 2.02 | 8.0 | 0.208 | 0.4298 | 0.1 |
| 63 | 2.04 | 8.0 | 0.184 | 0.4500 | 0.1 |
| 64 | 2.06 | 8.0 | 0.203 | 0.5612 | 0.0 |
| 65 | 2.08 | 8.0 | 0.240 | 0.5841 | 0.1 |
| 66 | 2.10 | 8.0 | 0.202 | 0.5863 | 0.0 |
| 67 | 2.13 | 8.0 | 0.182 | 0.6856 | 0.0 |
| 68 | 2.15 | 8.0 | 0.208 | 0.6165 | 0.0 |
| 69 | 2.17 | 8.0 | 0.213 | 0.6099 | 0.0 |
| 70 | 2.19 | 8.0 | 0.202 | 0.5955 | 0.0 |
| 71 | 2.21 | 8.0 | 0.204 | 0.5841 | 0.0 |
| 72 | 2.23 | 8.0 | 0.209 | 0.6049 | 0.0 |
| 73 | 2.25 | 8.0 | 0.187 | 0.5637 | 0.0 |
| 74 | 2.27 | 8.0 | 0.190 | 0.6883 | 0.0 |
| 75 | 2.29 | 8.0 | 0.180 | 0.6668 | 0.0 |
| 76 | 2.32 | 8.0 | 0.196 | 0.6583 | 0.0 |
| 77 | 2.34 | 8.0 | 0.177 | 0.5817 | 0.0 |
| 78 | 2.36 | 8.0 | 0.165 | 0.6762 | 0.0 |
| 79 | 2.40 | 8.0 | 0.169 | 0.5310 | 0.0 |
| 80 | 2.42 | 8.0 | 0.179 | 0.4782 | 0.0 |
| 81 | 2.45 | 8.0 | 0.151 | 0.5515 | 0.0 |
| 82 | 2.47 | 8.0 | 0.132 | 0.6217 | 0.0 |
| 83 | 2.49 | 8.0 | 0.130 | 0.6598 | 0.0 |
| 84 | 2.53 | 8.0 | 0.132 | 0.5941 | 0.0 |
| 85 | 2.56 | 8.0 | 0.116 | 0.4427 | 0.0 |
| 86 | 2.60 | 8.0 | 0.136 | 0.5788 | 0.0 |
| 87 | 2.65 | 8.0 | 0.134 | 0.5010 | 0.0 |
| 88 | 2.69 | 8.0 | 0.130 | 0.6930 | 0.0 |
| 89 | 2.74 | 8.0 | 0.163 | 0.6251 | 0.0 |
| 90 | 2.80 | 8.0 | 0.158 | 0.7460 | 0.0 |
| 91 | 2.83 | 8.0 | 0.129 | 0.6747 | 0.0 |
| 92 | 2.86 | 8.0 | 0.140 | 0.6196 | 0.0 |
| 93 | 2.88 | 8.0 | 0.137 | 0.7293 | 0.0 |
| 94 | 2.91 | 8.0 | 0.104 | 0.7233 | 0.0 |
| 95 | 2.93 | 8.0 | 0.129 | 0.6900 | 0.0 |
| 96 | 2.97 | 8.0 | 0.130 | 0.7106 | 0.0 |
| 97 | 3.00 | 8.0 | 0.154 | 0.6588 | 0.0 |
| 98 | 3.02 | 8.0 | 0.124 | 0.6013 | 0.0 |
| 99 | 3.06 | 8.0 | 0.123 | 0.6056 | 0.0 |
| 100 | 3.08 | 8.0 | 0.125 | 0.5513 | 0.0 |
| 101 | 3.10 | 8.0 | 0.125 | 0.5737 | 0.0 |
| 102 | 3.13 | 7.9 | 0.191 | 0.5233 | 0.1 |
| 103 | 3.16 | 7.9 | 0.182 | 0.5088 | 0.1 |
| 104 | 3.19 | 7.9 | 0.219 | 0.6400 | 0.1 |
| 105 | 3.23 | 7.9 | 0.211 | 0.5954 | 0.1 |
| 106 | 3.26 | 7.9 | 0.142 | 0.7056 | 0.0 |
| 107 | 3.32 | 7.9 | 0.254 | 0.7397 | 0.1 |
| 108 | 3.35 | 7.9 | 0.332 | 0.6749 | 0.1 |
| 109 | 3.37 | 7.9 | 0.363 | 0.8554 | 0.2 |
| 110 | 3.40 | 7.9 | 0.354 | 0.6996 | 0.2 |
| 111 | 3.44 | 7.9 | 0.362 | 0.6445 | 0.1 |
| 112 | 3.47 | 7.9 | 0.335 | 0.6395 | 0.2 |
| 113 | 3.50 | 7.9 | 0.295 | 0.5249 | 0.2 |
| 114 | 3.52 | 7.9 | 0.286 | 0.4623 | 0.1 |
| 115 | 3.55 | 7.9 | 0.261 | 0.3409 | 0.1 |
| 116 | 3.57 | 7.9 | 0.294 | 0.3904 | 0.2 |
| 117 | 3.60 | 7.9 | 0.373 | 0.4955 | 0.3 |
| 118 | 3.64 | 7.9 | 0.301 | 0.4262 | 0.2 |
| 119 | 3.68 | 7.9 | 0.248 | 0.5630 | 0.1 |
| 120 | 3.71 | 7.9 | 0.188 | 0.3680 | 0.1 |
| 121 | 3.76 | 7.9 | 0.150 | 0.5140 | 0.0 |
| 122 | 3.81 | 7.9 | 0.209 | 0.5765 | 0.1 |
| 123 | 3.90 | 7.9 | 0.237 | 0.4414 | 0.1 |
| 124 | 3.93 | 7.9 | 0.238 | 0.4433 | 0.1 |
| 125 | 3.99 | 7.8 | 0.327 | 0.4036 | 0.2 |
| 126 | 4.01 | 7.8 | 0.342 | 0.4427 | 0.2 |
| 127 | 4.05 | 7.8 | 0.259 | 0.4475 | 0.1 |
| 128 | 4.08 | 7.8 | 0.219 | 0.4720 | 0.1 |
| 129 | 4.14 | 7.8 | 0.259 | 0.4754 | 0.1 |
| 130 | 4.18 | 7.8 | 0.248 | 0.4655 | 0.1 |
| 131 | 4.24 | 7.8 | 0.251 | 0.4180 | 0.1 |
| 132 | 4.29 | 7.8 | 0.364 | 0.4473 | 0.2 |
| 133 | 4.34 | 7.8 | 0.279 | 0.5094 | 0.1 |
| 134 | 4.40 | 7.8 | 0.251 | 0.5151 | 0.1 |
| 135 | 4.46 | 7.8 | 0.189 | 0.7522 | 0.0 |
| 136 | 4.54 | 7.8 | 0.091 | 0.4939 | 0.0 |
| 137 | 4.59 | 7.8 | 0.113 | 0.6655 | 0.0 |
| 138 | 4.67 | 7.7 | 0.125 | 0.4788 | 0.0 |
| 139 | 4.75 | 7.7 | 0.285 | 0.5735 | 0.1 |
| 140 | 4.82 | 7.7 | 0.167 | 0.9387 | 0.0 |
| 141 | 5.38 | 7.6 | 0.157 | 0.2955 | 0.0 |
| 142 | 5.50 | 7.6 | 0.160 | 0.2697 | 0.1 |
| 143 | 5.59 | 7.6 | 0.184 | 0.2292 | 0.1 |
| 144 | 5.67 | 7.6 | 0.198 | 0.2192 | 0.1 |

The heat capacity comes to 1.15 MJ/(m³ K), and the last column to 0.0254 W/(m K). The mean mode moves at 0.25 km/s. Weighted by the particle conductivity, the median speed is 0.62 km/s, the median lifetime 0.66 ps and the median mean free path 0.44 nm.

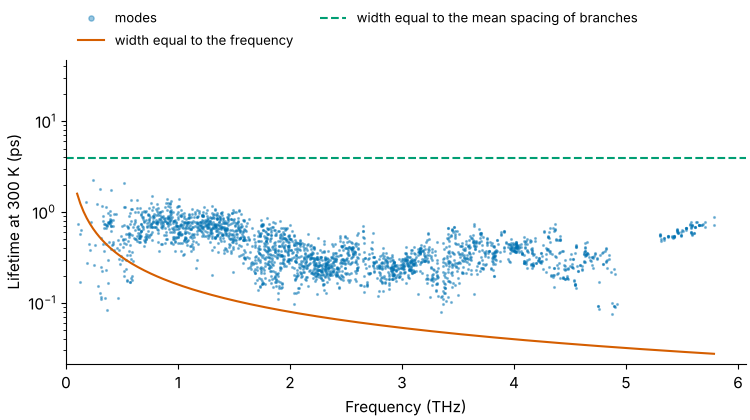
The lifetimes at 300 K of 2,500 modes of S14, picked at random from the mesh's distinct wave vectors. Modes below the dashed line overlap their neighbours, as do some above it where branches crowd. Below the solid line a mode would hardly oscillate, and 36 of those drawn lie there.

#### The conductivity

Conductivities are in W/(m K). x, y and z are the Cartesian axes in which the conventional cell's unit vectors are a = (1.000, 0.001, 0.000), b = (0.003, 1.000, 0.004), c = (0.009, 0.154, 0.988).

| T (K) | xx | yy | zz | yz | xz | xy | Mean as particles | Mean between branches | Mean in total | Width ÷ frequency, capped at 100%, mean by heat capacity |
| --- | --- | --- | --- | --- | --- | --- | --- | --- | --- | --- |
| 50 | 0.363 | 0.306 | 0.080 | 0.005 | 0.001 | 0.038 | 0.135 | 0.114 | 0.250 | 4.6% |
| 100 | 0.314 | 0.283 | 0.103 | 0.006 | 0.003 | 0.018 | 0.073 | 0.160 | 0.233 | 8.4% |
| 150 | 0.283 | 0.277 | 0.115 | 0.006 | 0.004 | 0.012 | 0.050 | 0.175 | 0.225 | 12.2% |
| 200 | 0.263 | 0.274 | 0.123 | 0.005 | 0.004 | 0.009 | 0.038 | 0.182 | 0.220 | 15.9% |
| 300 | 0.239 | 0.272 | 0.134 | 0.004 | 0.003 | 0.005 | 0.025 | 0.190 | 0.215 | 23.2% |
| 400 | 0.224 | 0.272 | 0.140 | 0.003 | 0.003 | 0.004 | 0.019 | 0.193 | 0.212 | 30.4% |
| 500 | 0.214 | 0.271 | 0.145 | 0.003 | 0.003 | 0.003 | 0.015 | 0.195 | 0.210 | 37.4% |
| 600 | 0.206 | 0.270 | 0.147 | 0.002 | 0.002 | 0.003 | 0.013 | 0.195 | 0.207 | 44.0% |
| 750 | 0.195 | 0.267 | 0.148 | 0.001 | 0.002 | 0.002 | 0.010 | 0.193 | 0.203 | 53.4% |
| 900 | 0.186 | 0.263 | 0.147 | 0.001 | 0.001 | 0.002 | 0.009 | 0.190 | 0.199 | 61.7% |

At 300 K the principal values are 0.133, 0.238 and 0.273, and the terms between branches give 88% of the mean. From 300 to 600 K the mean goes as T to the power −0.05, where particles with a classical heat capacity would give −1. The value at 50 K hangs on few modes, and is the least sure.

With the heat capacity C, the mean conductivity gives the diffusivity κ/C, which sets how fast a change of temperature spreads, and the effusivity √(κC), which sets how much heat a surface takes up.

| T (K) | κ (W/(m K)) | C (MJ/(m³ K)) | Diffusivity (mm²/s) | Effusivity (W √s/(m² K)) |
| --- | --- | --- | --- | --- |
| 100 | 0.233 | 1.02 | 0.229 | 490 |
| 300 | 0.215 | 1.15 | 0.187 | 500 |
| 600 | 0.207 | 1.16 | 0.179 | 490 |

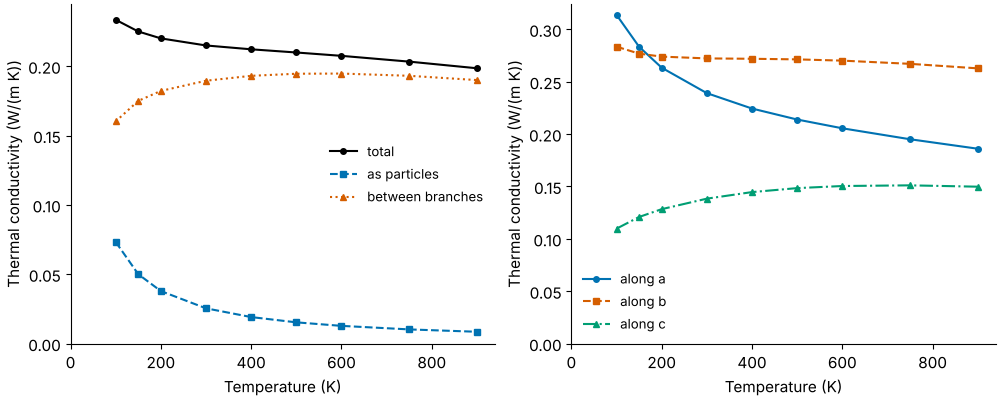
The lattice's thermal conductivity of S14, from the first run (on a mesh, with Lorentzian lines), as the mean over directions with its two parts (left), and in total along the conventional cell's axes (right).

#### Which phonons carry it

| Frequency (THz) | Particle conductivity at 300 K (mW/(m K)) |
| --- | --- |
| 0.00 to 0.29 | 5.1 |
| 0.29 to 0.58 | 3.9 |
| 0.58 to 0.87 | 3.8 |
| 0.87 to 1.17 | 3.6 |
| 1.17 to 1.46 | 2.1 |
| 1.46 to 1.75 | 1.1 |
| 1.75 to 2.04 | 0.6 |
| 2.04 to 2.33 | 0.5 |
| 2.33 to 2.62 | 0.3 |
| 2.62 to 2.91 | 0.1 |
| 2.91 to 3.20 | 0.4 |
| 3.20 to 3.50 | 0.8 |
| 3.50 to 3.79 | 1.4 |
| 3.79 to 4.08 | 0.7 |
| 4.08 to 4.37 | 0.7 |
| 4.37 to 4.66 | 0.1 |
| 4.66 to 4.95 | 0.1 |
| 4.95 to 5.24 | 0.0 |
| 5.24 to 5.54 | 0.1 |
| 5.54 to 5.83 | 0.2 |

| Mean free path up to (nm) | Share of the particle conductivity |
| --- | --- |
| 0.030 | 0.5% |
| 0.060 | 2.8% |
| 0.12 | 9.0% |
| 0.24 | 26.5% |
| 0.48 | 54.8% |
| 0.96 | 75.4% |
| 1.9 | 80.4% |

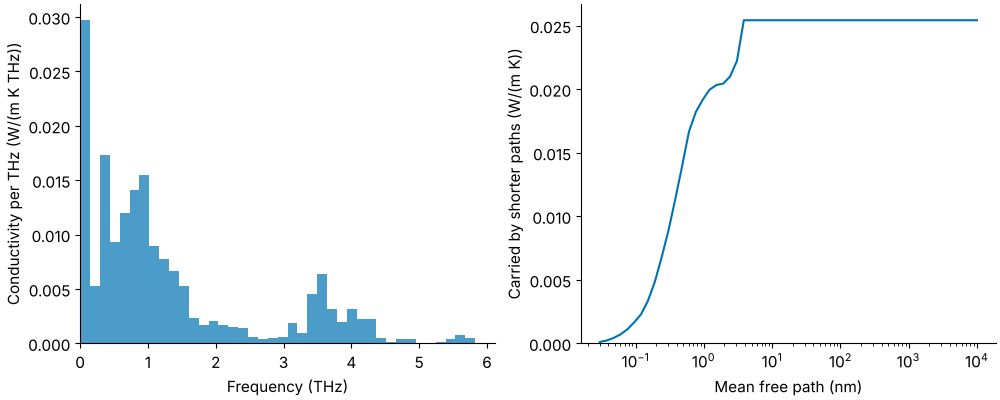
Which phonons of S14 carry the particle part of the conductivity at 300 K, by frequency (left) and accumulated over mean free path (right). Half of it comes from under 0.9 THz, and half from paths shorter than 0.44 nm.

Walls a distance L apart add a rate of about v/L to each mode. This is the mean conductivity with them, taking the terms between branches as unchanged, beside that of an isotopically pure crystal.

| T (K) | Large crystal | L = 10 nm | L = 30 nm | L = 100 nm | L = 1,000 nm | No isotopes |
| --- | --- | --- | --- | --- | --- | --- |
| 100 | 0.233 | 0.220 | 0.227 | 0.231 | 0.233 | 0.234 |
| 300 | 0.215 | 0.213 | 0.214 | 0.215 | 0.215 | 0.215 |
| 600 | 0.207 | 0.207 | 0.207 | 0.207 | 0.207 | 0.207 |

#### Convergence

At 300 K, as means over directions in W/(m K):

| Run | Wave vectors | Range of the constants (Å) | As particles | Between branches | Total |
| --- | --- | --- | --- | --- | --- |
| Main | 72 | 6.70 | 0.025 | 0.190 | 0.215 |
| Coarser mesh | 36 | 6.70 | 0.024 | 0.182 | 0.206 |
| Coarser mesh and shorter range | 36 | 5.50 | 0.023 | 0.182 | 0.205 |

The conductivity of S14 by mesh, at 300 K in W/(m K):

| Run | Wave vectors | Of those, on the line through Γ along the cell's longest repeat | Along that repeat | Along a | Along b | Along c | Mean | Largest share of the particle part in one mode and its images |
| --- | --- | --- | --- | --- | --- | --- | --- | --- |
| Main | 72 | 2 | 0.134 | 0.239 | 0.272 | 0.138 | 0.215 | 6% |
| Second run | 108 | 3 | 0.134 | 0.239 | 0.270 | 0.139 | 0.214 | 5% |

The bar below also uses the test against r²SCAN+rVV10 that was made for the thermal expansion, in which the potential's harmonic forces were 0.97 times DFT's, and its anharmonic ones 1.01 times.

The runs' differences give an error bar on the mean at 300 K. Where the finer mesh gives more, what a mesh misses is taken to go as its spacing. The particle part goes as the harmonic constants to the power 3.5, over the square of the cubic ones, and the coherence roughly as the root of the harmonic ones. Scaling each set to match DFT's forces gives the last two rows.

| Source | Arithmetic | Change (W/(m K)) |
| --- | --- | --- |
| Mesh, carried on to an endless one | (0.215 − 0.206)/(∛(72/36) − 1) | 0.035 |
| Range of the constants | 0.205 − 0.206 | −0.001 |
| The potential against DFT, in the particle part | 0.025 × (1.01²/0.97^3.5 − 1) | 0.003 |
| The potential against DFT, in the coherence | 0.190 × (1/√0.97 − 1) | 0.003 |

The root of the sum of their squares is 0.035 W/(m K).

A finite mesh misses the longest sound waves, and relaxation times treat collisions that keep the crystal momentum as if they resisted the flow. Both tend to make the value too low, and leaving out four-phonon scattering and defects makes it too high.

### The polymorph's values

At 300 K the mean is 0.21 ± 0.04 W/(m K). That bar is the mean's alone, and covers the mesh and the range of the third-order constants, and the potential's difference from DFT. It doesn't cover the harmonic supercell's size, four-phonon scattering, the shift of frequencies with temperature or defects, which may matter more.

At 300 K S14 conducts 0.239, 0.272 and 0.138 W/(m K) along its conventional axes a, b and c. Half of its particle part comes from mean free paths under 0.44 nm, and grains of 30 nm would bring the mean down to 0.214 W/(m K).

The main mesh of S14 misses the sound waves that run straight along the cell's longest repeat. It gives 0.134 W/(m K) that way at 300 K, against 0.134 on 108 wave vectors, which include them, and the mean goes from 0.215 to 0.214. A mesh that is fine along that line and coarse across it can overstate those waves instead. The bar doesn't cover this, and the anisotropy and the course with temperature in that direction are no surer than these differences. In S14 the modes' widths at 300 K average 23% of their frequencies, counting none as over 100%, and modes wider than their frequency hold 1.2% of the heat capacity. The theory takes the widths to be small, so the value is far rougher than its bar. With the force constants interpolated between the supercell's own wave vectors, S14 has imaginary modes down to 0.32i THz, which are left out of any sum that meets them. At q = (−2/11, −1/11, 1/11) in the conventional cell's reciprocal axes, interpolation gives 0.32i THz, and a supercell that holds that wave vector gives 0.32 THz. So that mode is an artefact of the interpolation. False softness tends to overstate the atoms' thermal motion, and makes other values that hang on the lowest modes less sure. The potential has no spins, so magnetic order, its heat capacity and its coupling to the lattice are left out. In S14 58% of the rms force at 300 K isn't harmonic, so its values at that temperature and above are rough. For Ag in S14 45% of the rms force isn't harmonic at 100 K, so that element's motion is rough from there. No separate long-range electric term is added to the phonons, so the splitting of longitudinal from transverse optical modes is missing at Γ and rough near it. The values are for a perfect crystal, and assume that the phase survives at each temperature.



These values are the first run's, whose Lorentzian lines overstate the terms between branches. Those of the later run, with no mesh and with damped oscillators, replace them.

## Local structure and the atoms' vibrations of polymorph S14

The phonons here are calculated in the learned interatomic potential that was used for the structure search.

Total scattering and X-ray absorption fine structure see distances between atoms, blurred by vibration. Neighbours tend to move together, so the blur is less than their separate motions would give. For two atoms joined by the unit vector d, the mean square relative displacement is σ² = d·U₁·d + d·U₂·d − 2⟨(d·u₁)(d·u₂)⟩, where U is an atom's own mean square displacement and the last term is summed over all the phonons with their phases.

### Polymorph S14

The phonons are the learned potential's, from a supercell of 240 atoms and a mesh of 18×4×4 wave vectors. Distances are those of its static structure, with no thermal expansion.

#### Near contacts

Each row is a set of contacts that symmetry makes equal, in the first shell of its two elements. Two elements are listed if their shortest distance is within 1.25 times the larger of their nearest-neighbour distances. A shell ends at the widest gap in their distances that begins within 1.35 times the shortest. σ² is in Å². The last column is the share of the two atoms' separate motion at 300 K that their moving together removes.

| Pair | Length (Å) | In the primitive cell | σ² at 20 K | σ² at 100 K | σ² at 200 K | σ² at 300 K | σ² at 450 K | σ² at 600 K | Correlation |
| --- | --- | --- | --- | --- | --- | --- | --- | --- | --- |
| Mn–I | 2.789 | 1 | 0.0027 | 0.0036 | 0.0059 | 0.0084 | 0.0123 | 0.0162 | 78% |
| Mn–I | 2.800 | 1 | 0.0028 | 0.0037 | 0.0060 | 0.0086 | 0.0126 | 0.0167 | 79% |
| Mn–I | 2.803 | 1 | 0.0028 | 0.0038 | 0.0061 | 0.0088 | 0.0129 | 0.0170 | 78% |
| Mn–I | 2.819 | 1 | 0.0029 | 0.0040 | 0.0065 | 0.0093 | 0.0137 | 0.0181 | 77% |
| Mn–I | 2.842 | 1 | 0.0029 | 0.0042 | 0.0070 | 0.0101 | 0.0148 | 0.0196 | 74% |
| Mn–I | 2.843 | 1 | 0.0030 | 0.0042 | 0.0071 | 0.0102 | 0.0150 | 0.0198 | 74% |
| Mn–I | 2.854 | 1 | 0.0030 | 0.0044 | 0.0074 | 0.0107 | 0.0158 | 0.0210 | 72% |
| Mn–I | 2.860 | 1 | 0.0031 | 0.0045 | 0.0076 | 0.0109 | 0.0161 | 0.0213 | 73% |
| Mn–I | 2.913 | 1 | 0.0038 | 0.0061 | 0.0106 | 0.0155 | 0.0229 | 0.0305 | 71% |
| Mn–I | 2.914 | 1 | 0.0039 | 0.0061 | 0.0107 | 0.0156 | 0.0231 | 0.0306 | 70% |
| Mn–I | 2.921 | 1 | 0.0039 | 0.0063 | 0.0112 | 0.0163 | 0.0242 | 0.0321 | 71% |
| Mn–I | 2.932 | 1 | 0.0039 | 0.0064 | 0.0113 | 0.0165 | 0.0244 | 0.0324 | 68% |
| Mn–I | 2.938 | 1 | 0.0040 | 0.0065 | 0.0115 | 0.0168 | 0.0249 | 0.0331 | 67% |
| Mn–I | 2.946 | 1 | 0.0041 | 0.0067 | 0.0119 | 0.0174 | 0.0259 | 0.0344 | 67% |
| Mn–I | 2.949 | 1 | 0.0041 | 0.0067 | 0.0120 | 0.0175 | 0.0260 | 0.0345 | 67% |
| Mn–I | 2.949 | 1 | 0.0041 | 0.0069 | 0.0123 | 0.0181 | 0.0268 | 0.0356 | 65% |
| Mn–I | 2.982 | 1 | 0.0043 | 0.0077 | 0.0139 | 0.0204 | 0.0303 | 0.0403 | 60% |
| Mn–I | 2.987 | 1 | 0.0045 | 0.0081 | 0.0146 | 0.0215 | 0.0320 | 0.0426 | 60% |
| Mn–I | 2.990 | 1 | 0.0044 | 0.0079 | 0.0143 | 0.0210 | 0.0313 | 0.0415 | 60% |
| Mn–I | 2.998 | 1 | 0.0045 | 0.0083 | 0.0151 | 0.0222 | 0.0331 | 0.0440 | 57% |
| Mn–I | 2.999 | 1 | 0.0045 | 0.0083 | 0.0152 | 0.0223 | 0.0332 | 0.0441 | 56% |
| Mn–I | 3.038 | 1 | 0.0048 | 0.0093 | 0.0171 | 0.0252 | 0.0374 | 0.0498 | 51% |
| Mn–I | 3.042 | 1 | 0.0048 | 0.0095 | 0.0175 | 0.0258 | 0.0384 | 0.0510 | 50% |
| Mn–I | 3.048 | 1 | 0.0049 | 0.0098 | 0.0180 | 0.0266 | 0.0397 | 0.0527 | 50% |
| Sr–I | 3.238 | 1 | 0.0027 | 0.0041 | 0.0072 | 0.0105 | 0.0155 | 0.0205 | 77% |
| Sr–I | 3.249 | 1 | 0.0028 | 0.0043 | 0.0075 | 0.0109 | 0.0162 | 0.0215 | 76% |
| Sr–I | 3.260 | 1 | 0.0028 | 0.0045 | 0.0078 | 0.0114 | 0.0169 | 0.0225 | 75% |
| Sr–I | 3.268 | 1 | 0.0029 | 0.0046 | 0.0081 | 0.0118 | 0.0175 | 0.0232 | 77% |
| Sr–I | 3.269 | 1 | 0.0029 | 0.0046 | 0.0081 | 0.0119 | 0.0176 | 0.0233 | 78% |
| Sr–I | 3.270 | 1 | 0.0029 | 0.0046 | 0.0081 | 0.0118 | 0.0175 | 0.0233 | 75% |
| Sr–I | 3.299 | 1 | 0.0030 | 0.0049 | 0.0088 | 0.0129 | 0.0191 | 0.0253 | 70% |
| Sr–I | 3.312 | 1 | 0.0030 | 0.0051 | 0.0091 | 0.0133 | 0.0197 | 0.0261 | 70% |
| Sr–I | 3.314 | 1 | 0.0031 | 0.0052 | 0.0092 | 0.0135 | 0.0201 | 0.0267 | 71% |
| Sr–I | 3.321 | 1 | 0.0031 | 0.0053 | 0.0094 | 0.0138 | 0.0205 | 0.0272 | 68% |
| Sr–I | 3.328 | 1 | 0.0031 | 0.0053 | 0.0096 | 0.0141 | 0.0209 | 0.0277 | 69% |
| Sr–I | 3.334 | 1 | 0.0032 | 0.0056 | 0.0100 | 0.0147 | 0.0218 | 0.0290 | 68% |
| Sr–I | 3.336 | 1 | 0.0032 | 0.0055 | 0.0099 | 0.0145 | 0.0216 | 0.0287 | 67% |
| Sr–I | 3.341 | 1 | 0.0033 | 0.0058 | 0.0105 | 0.0154 | 0.0228 | 0.0304 | 68% |
| Sr–I | 3.344 | 1 | 0.0032 | 0.0055 | 0.0099 | 0.0145 | 0.0216 | 0.0287 | 67% |
| Sr–I | 3.351 | 1 | 0.0033 | 0.0059 | 0.0108 | 0.0159 | 0.0236 | 0.0313 | 68% |
| Sr–I | 3.352 | 1 | 0.0033 | 0.0059 | 0.0106 | 0.0156 | 0.0232 | 0.0308 | 67% |
| Sr–I | 3.352 | 1 | 0.0033 | 0.0058 | 0.0104 | 0.0153 | 0.0227 | 0.0302 | 67% |
| Sr–I | 3.353 | 1 | 0.0032 | 0.0057 | 0.0104 | 0.0152 | 0.0226 | 0.0301 | 66% |
| Sr–I | 3.357 | 1 | 0.0033 | 0.0060 | 0.0109 | 0.0160 | 0.0237 | 0.0315 | 64% |
| Sr–I | 3.360 | 1 | 0.0034 | 0.0060 | 0.0109 | 0.0160 | 0.0238 | 0.0317 | 67% |
| Sr–I | 3.368 | 1 | 0.0034 | 0.0063 | 0.0114 | 0.0168 | 0.0250 | 0.0332 | 67% |
| Sr–I | 3.369 | 1 | 0.0034 | 0.0062 | 0.0114 | 0.0168 | 0.0249 | 0.0331 | 67% |
| Sr–I | 3.392 | 1 | 0.0035 | 0.0067 | 0.0123 | 0.0181 | 0.0270 | 0.0359 | 61% |
| Sr–I | 3.569 | 1 | 0.0051 | 0.0127 | 0.0242 | 0.0360 | 0.0537 | 0.0715 | 36% |
| Sr–I | 3.601 | 1 | 0.0052 | 0.0133 | 0.0254 | 0.0378 | 0.0565 | 0.0752 | 24% |
| Sr–I | 3.609 | 1 | 0.0055 | 0.0144 | 0.0276 | 0.0412 | 0.0615 | 0.0819 | 30% |
| Sr–I | 3.654 | 1 | 0.0064 | 0.0182 | 0.0353 | 0.0526 | 0.0787 | 0.1048 | 17% |
| Sr–I | 3.655 | 1 | 0.0053 | 0.0141 | 0.0270 | 0.0402 | 0.0601 | 0.0800 | 19% |
| Sr–I | 3.661 | 1 | 0.0062 | 0.0174 | 0.0337 | 0.0502 | 0.0750 | 0.0999 | 18% |
| Sr–I | 3.682 | 1 | 0.0053 | 0.0144 | 0.0277 | 0.0413 | 0.0617 | 0.0822 | 14% |
| Sr–I | 3.702 | 1 | 0.0055 | 0.0151 | 0.0290 | 0.0432 | 0.0646 | 0.0860 | 13% |
| Ag–Ag | 3.385 | 1 | 0.0164 | 0.0696 | 0.1381 | 0.2069 | 0.3102 | 0.4134 | −18% |
| Ag–I | 2.716 | 1 | 0.0021 | 0.0029 | 0.0049 | 0.0071 | 0.0105 | 0.0139 | 87% |
| Ag–I | 2.718 | 1 | 0.0021 | 0.0030 | 0.0051 | 0.0073 | 0.0108 | 0.0143 | 88% |
| Ag–I | 2.721 | 1 | 0.0021 | 0.0030 | 0.0051 | 0.0074 | 0.0109 | 0.0145 | 87% |
| Ag–I | 2.765 | 1 | 0.0024 | 0.0036 | 0.0063 | 0.0092 | 0.0136 | 0.0180 | 86% |
| Ag–I | 2.769 | 1 | 0.0027 | 0.0051 | 0.0093 | 0.0136 | 0.0202 | 0.0269 | 87% |
| Ag–I | 2.772 | 1 | 0.0028 | 0.0053 | 0.0096 | 0.0141 | 0.0210 | 0.0279 | 87% |
| Ag–I | 2.772 | 1 | 0.0024 | 0.0036 | 0.0062 | 0.0091 | 0.0134 | 0.0178 | 85% |
| Ag–I | 2.773 | 1 | 0.0024 | 0.0036 | 0.0063 | 0.0091 | 0.0135 | 0.0179 | 85% |
| Ag–I | 2.781 | 1 | 0.0028 | 0.0054 | 0.0099 | 0.0145 | 0.0216 | 0.0287 | 84% |
| Ag–I | 2.804 | 1 | 0.0029 | 0.0057 | 0.0103 | 0.0152 | 0.0226 | 0.0301 | 86% |
| Ag–I | 2.811 | 1 | 0.0027 | 0.0044 | 0.0078 | 0.0114 | 0.0169 | 0.0225 | 77% |
| Ag–I | 2.814 | 1 | 0.0027 | 0.0046 | 0.0082 | 0.0121 | 0.0179 | 0.0238 | 77% |
| Ag–I | 2.815 | 1 | 0.0033 | 0.0074 | 0.0139 | 0.0206 | 0.0307 | 0.0408 | 81% |
| Ag–I | 2.815 | 1 | 0.0027 | 0.0046 | 0.0082 | 0.0121 | 0.0179 | 0.0238 | 81% |
| Ag–I | 2.824 | 1 | 0.0028 | 0.0047 | 0.0084 | 0.0123 | 0.0183 | 0.0243 | 77% |
| Ag–I | 2.833 | 1 | 0.0034 | 0.0073 | 0.0137 | 0.0202 | 0.0302 | 0.0401 | 78% |
| Ag–I | 2.834 | 1 | 0.0035 | 0.0077 | 0.0145 | 0.0214 | 0.0320 | 0.0425 | 76% |
| Ag–I | 2.844 | 1 | 0.0031 | 0.0059 | 0.0108 | 0.0159 | 0.0237 | 0.0315 | 80% |
| Ag–I | 2.880 | 1 | 0.0033 | 0.0066 | 0.0121 | 0.0179 | 0.0267 | 0.0355 | 82% |
| Ag–I | 2.895 | 1 | 0.0040 | 0.0092 | 0.0175 | 0.0259 | 0.0386 | 0.0514 | 78% |
| Ag–I | 2.906 | 1 | 0.0036 | 0.0077 | 0.0145 | 0.0215 | 0.0320 | 0.0426 | 68% |
| Ag–I | 2.920 | 1 | 0.0036 | 0.0079 | 0.0149 | 0.0220 | 0.0329 | 0.0437 | 68% |
| Ag–I | 2.933 | 1 | 0.0049 | 0.0134 | 0.0258 | 0.0384 | 0.0575 | 0.0765 | 81% |
| Ag–I | 2.940 | 1 | 0.0050 | 0.0140 | 0.0270 | 0.0403 | 0.0602 | 0.0802 | 79% |
| Ag–I | 2.947 | 1 | 0.0063 | 0.0200 | 0.0389 | 0.0581 | 0.0870 | 0.1159 | 77% |
| Ag–I | 2.950 | 1 | 0.0063 | 0.0201 | 0.0391 | 0.0584 | 0.0874 | 0.1165 | 77% |
| Ag–I | 2.984 | 1 | 0.0043 | 0.0102 | 0.0193 | 0.0287 | 0.0428 | 0.0570 | 72% |
| Ag–I | 2.985 | 1 | 0.0048 | 0.0126 | 0.0241 | 0.0359 | 0.0536 | 0.0714 | 60% |
| Ag–I | 2.993 | 1 | 0.0061 | 0.0187 | 0.0363 | 0.0542 | 0.0811 | 0.1081 | 56% |
| Ag–I | 3.001 | 1 | 0.0061 | 0.0185 | 0.0360 | 0.0537 | 0.0804 | 0.1071 | 56% |
| Ag–I | 3.006 | 1 | 0.0093 | 0.0348 | 0.0686 | 0.1026 | 0.1538 | 0.2050 | 77% |
| Ag–I | 3.080 | 1 | 0.0089 | 0.0320 | 0.0630 | 0.0942 | 0.1412 | 0.1881 | 43% |
| Ag–I | 3.096 | 1 | 0.0056 | 0.0161 | 0.0312 | 0.0465 | 0.0696 | 0.0927 | 55% |
| Ag–I | 3.342 | 1 | 0.0081 | 0.0276 | 0.0542 | 0.0811 | 0.1214 | 0.1618 | 27% |
| I–I | 2.801 | 1 | 0.0020 | 0.0031 | 0.0054 | 0.0078 | 0.0115 | 0.0153 | 93% |
| I–I | 2.820 | 1 | 0.0020 | 0.0031 | 0.0054 | 0.0079 | 0.0116 | 0.0154 | 95% |
| I–I | 2.822 | 1 | 0.0020 | 0.0031 | 0.0054 | 0.0078 | 0.0115 | 0.0153 | 95% |
| I–I | 2.855 | 1 | 0.0022 | 0.0040 | 0.0071 | 0.0104 | 0.0155 | 0.0205 | 92% |
| I–I | 2.998 | 1 | 0.0032 | 0.0076 | 0.0143 | 0.0212 | 0.0316 | 0.0420 | 82% |
| I–I | 3.065 | 1 | 0.0034 | 0.0081 | 0.0153 | 0.0228 | 0.0340 | 0.0452 | 77% |
| I–I | 3.085 | 1 | 0.0035 | 0.0082 | 0.0156 | 0.0231 | 0.0344 | 0.0458 | 83% |
| I–I | 3.089 | 1 | 0.0036 | 0.0090 | 0.0170 | 0.0253 | 0.0377 | 0.0502 | 81% |

Where a shell is narrow, a measurement sees its thermal σ² and the static variance of its lengths added together. By kind, and split at any gap of over 0.2 Å, these are:

| Pair | Contacts in the primitive cell | Mean length (Å) | Static variance (Å²) | Thermal σ² at 20 K (Å²) | At 300 K | Range of lengths (Å) | Range of σ² at 300 K |
| --- | --- | --- | --- | --- | --- | --- | --- |
| Mn–I | 24 | 2.923 | 0.0062 | 0.0038 | 0.0165 | 2.789 to 3.048 | 0.0084 to 0.0266 |
| Sr–I | 32 | 3.402 | 0.0209 | 0.0037 | 0.0213 | 3.238 to 3.702 | 0.0105 to 0.0526 |
| Ag–Ag | 1 | 3.385 | 0.0000 | 0.0164 | 0.2069 | 3.385 to 3.385 | 0.2069 to 0.2069 |
| Ag–I from 2.72 Å | 33 | 2.870 | 0.0105 | 0.0040 | 0.0282 | 2.716 to 3.096 | 0.0071 to 0.1026 |
| Ag–I from 3.34 Å | 1 | 3.342 | 0.0000 | 0.0081 | 0.0811 | 3.342 to 3.342 | 0.0811 to 0.0811 |
| I–I | 8 | 2.942 | 0.0146 | 0.0027 | 0.0158 | 2.801 to 3.089 | 0.0078 to 0.0253 |

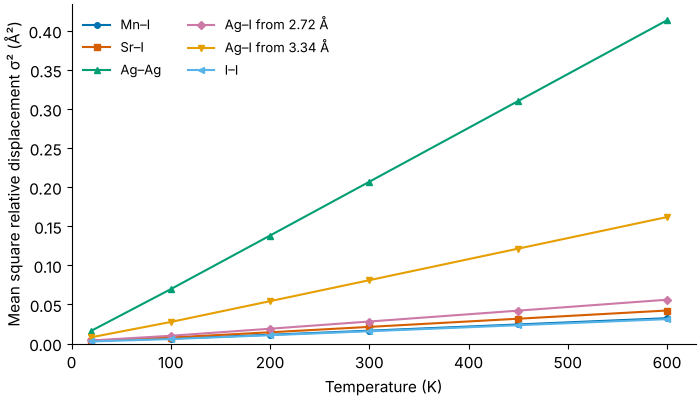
The mean σ² of each kind of near contact in S14. A stiff bond has a small value that rises slowly.

#### Pair distribution

Every pair within 13.5 Å adds a Gaussian of variance σ² at its distance. With ρᵢⱼ(r) the pairs of two elements per Å and per atom, each counted from both of its atoms, ρ the atoms per Å³ and w an element's weight, G(r) = Σ wᵢ·wⱼ·ρᵢⱼ(r)/(⟨w⟩²·r) − 4πr·ρ. Here ρ = 1/35.435. For X-rays w is taken as the atomic number, and for neutrons it is the natural element's scattering length in pymatgen's table. That length is negative for Mn, whose pairs with the other elements give negative peaks. At 300 K, in 1/Å²:

| r (Å) | X-rays | neutrons |
| --- | --- | --- |
| 1.20 | −0.43 | −0.43 |
| 1.30 | −0.46 | −0.46 |
| 1.40 | −0.50 | −0.50 |
| 1.50 | −0.53 | −0.53 |
| 1.60 | −0.57 | −0.57 |
| 1.70 | −0.60 | −0.60 |
| 1.80 | −0.64 | −0.64 |
| 1.90 | −0.67 | −0.67 |
| 2.00 | −0.71 | −0.71 |
| 2.10 | −0.74 | −0.74 |
| 2.20 | −0.78 | −0.78 |
| 2.30 | −0.81 | −0.81 |
| 2.40 | −0.83 | −0.82 |
| 2.50 | −0.79 | −0.77 |
| 2.60 | −0.47 | −0.44 |
| 2.70 | 0.41 | 0.22 |
| 2.80 | 1.10 | 0.35 |
| 2.90 | 0.81 | −0.20 |
| 3.00 | 0.19 | −0.58 |
| 3.10 | −0.14 | −0.41 |
| 3.20 | −0.10 | 0.25 |
| 3.30 | −0.02 | 0.73 |
| 3.40 | −0.24 | 0.44 |
| 3.50 | −0.56 | −0.13 |
| 3.60 | −0.66 | −0.37 |
| 3.70 | −0.48 | −0.24 |
| 3.80 | −0.03 | 0.20 |
| 3.90 | 0.65 | 0.88 |
| 4.00 | 1.31 | 1.55 |
| 4.10 | 1.62 | 1.91 |
| 4.20 | 1.54 | 1.89 |
| 4.30 | 1.29 | 1.73 |
| 4.40 | 1.01 | 1.46 |
| 4.50 | 0.65 | 0.98 |
| 4.60 | 0.24 | 0.38 |
| 4.70 | −0.10 | −0.15 |
| 4.80 | −0.32 | −0.52 |
| 4.90 | −0.47 | −0.75 |
| 5.00 | −0.59 | −0.91 |
| 5.10 | −0.69 | −1.05 |
| 5.20 | −0.78 | −1.13 |
| 5.30 | −0.83 | −1.11 |
| 5.40 | −0.83 | −0.94 |
| 5.50 | −0.70 | −0.63 |
| 5.60 | −0.48 | −0.24 |
| 5.70 | −0.24 | 0.08 |
| 5.80 | −0.06 | 0.26 |
| 5.90 | −0.03 | 0.24 |
| 6.00 | −0.14 | 0.05 |
| 6.10 | −0.25 | −0.14 |
| 6.20 | −0.24 | −0.24 |
| 6.30 | −0.14 | −0.28 |
| 6.40 | −0.04 | −0.32 |
| 6.50 | −0.03 | −0.35 |
| 6.60 | −0.06 | −0.38 |
| 6.70 | −0.05 | −0.35 |
| 6.80 | 0.07 | −0.16 |
| 6.90 | 0.28 | 0.21 |
| 7.00 | 0.53 | 0.68 |
| 7.10 | 0.71 | 1.06 |
| 7.20 | 0.79 | 1.20 |
| 7.30 | 0.78 | 1.14 |
| 7.40 | 0.69 | 0.95 |
| 7.50 | 0.51 | 0.64 |
| 7.60 | 0.27 | 0.27 |
| 7.70 | 0.05 | −0.07 |
| 7.80 | −0.07 | −0.27 |
| 7.90 | −0.09 | −0.31 |
| 8.00 | −0.06 | −0.25 |

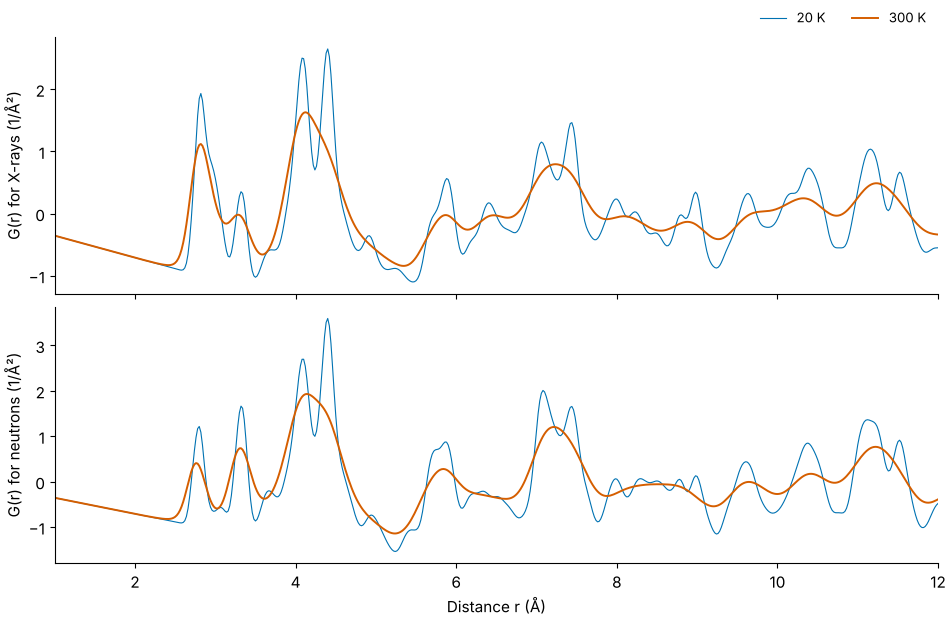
The reduced pair distribution function of S14 at 20 and 300 K, weighted for X-rays and for neutrons. The peaks' widths come from harmonic vibration alone, with no instrument's blur.

#### Kinetic energies and isotopes

An atom's kinetic energy K is half of its share of every mode's energy, and its mean force constant is its mass times its mean square angular frequency. K exceeds the classical 3kT/2 by an amount that, when hot, goes as the force constant over the mass, so among one element's sites the stiffest draws the heavy isotopes most. Modes too soft to count elsewhere are given their classical energy here. For a nominal isotope one unit heavier than the element's mean mass m, whether or not it has one, ln β = (K/kT − 3/2)/(m + 1), to first order in the mass. For the first site below at 300 K that is (40.061/25.852 − 1.5)/(54.94 + 1) = 0.89×10⁻³. Between two phases at equilibrium the difference of their 1000 ln β is the vibrational part of the fractionation, per thousand. In the heaviest elements the nucleus's size matters more.

| Element | Atoms | Nearest neighbour (Å) | K at 20 K (meV) | K at 300 K | K at 600 K | Force constant (N/m) | 1000 ln β at 300 K | At 600 K |
| --- | --- | --- | --- | --- | --- | --- | --- | --- |
| Mn | 1 | 2.789 | 11.411 | 40.061 | 78.202 | 56 | 0.89 | 0.22 |
| Mn | 1 | 2.803 | 11.449 | 40.054 | 78.198 | 56 | 0.88 | 0.22 |
| Mn | 1 | 2.819 | 11.315 | 40.016 | 78.179 | 54 | 0.86 | 0.22 |
| Mn | 1 | 2.800 | 11.439 | 40.059 | 78.201 | 56 | 0.89 | 0.22 |
| Sr | 1 | 3.260 | 9.419 | 39.625 | 77.981 | 59 | 0.37 | 0.09 |
| Sr | 1 | 3.238 | 9.361 | 39.621 | 77.980 | 59 | 0.37 | 0.09 |
| Sr | 1 | 3.299 | 9.349 | 39.607 | 77.972 | 58 | 0.36 | 0.09 |
| Sr | 1 | 3.249 | 9.323 | 39.611 | 77.975 | 58 | 0.36 | 0.09 |
| Ag | 1 | 2.718 | 6.693 | 39.283 | 77.810 | 43 | 0.18 | 0.05 |
| Ag | 1 | 2.815 | 6.222 | 39.174 | 77.755 | 34 | 0.14 | 0.04 |
| Ag | 1 | 2.895 | 5.795 | 39.099 | 77.717 | 28 | 0.11 | 0.03 |
| Ag | 1 | 2.765 | 6.556 | 39.255 | 77.796 | 41 | 0.17 | 0.04 |
| Ag | 1 | 2.721 | 6.613 | 39.275 | 77.806 | 43 | 0.18 | 0.04 |
| Ag | 1 | 2.716 | 6.609 | 39.276 | 77.807 | 43 | 0.18 | 0.04 |
| Ag | 1 | 2.773 | 6.578 | 39.237 | 77.787 | 39 | 0.16 | 0.04 |
| Ag | 1 | 2.772 | 6.657 | 39.249 | 77.792 | 40 | 0.17 | 0.04 |
| I | 1 | 2.765 | 7.669 | 39.364 | 77.850 | 59 | 0.18 | 0.04 |
| I | 1 | 2.718 | 7.859 | 39.389 | 77.863 | 62 | 0.18 | 0.05 |
| I | 1 | 2.801 | 6.480 | 39.224 | 77.780 | 45 | 0.13 | 0.03 |
| I | 1 | 2.716 | 7.781 | 39.378 | 77.857 | 61 | 0.18 | 0.05 |
| I | 1 | 2.789 | 7.264 | 39.296 | 77.816 | 52 | 0.16 | 0.04 |
| I | 1 | 2.824 | 7.128 | 39.267 | 77.801 | 49 | 0.15 | 0.04 |
| I | 1 | 2.801 | 7.583 | 39.380 | 77.858 | 61 | 0.18 | 0.05 |
| I | 1 | 2.773 | 7.513 | 39.339 | 77.837 | 57 | 0.17 | 0.04 |
| I | 1 | 2.854 | 7.470 | 39.313 | 77.825 | 54 | 0.16 | 0.04 |
| I | 1 | 2.842 | 7.645 | 39.341 | 77.839 | 57 | 0.17 | 0.04 |
| I | 1 | 2.781 | 7.669 | 39.356 | 77.846 | 58 | 0.17 | 0.04 |
| I | 1 | 2.804 | 7.709 | 39.364 | 77.850 | 59 | 0.18 | 0.04 |
| I | 1 | 2.814 | 7.141 | 39.271 | 77.804 | 50 | 0.15 | 0.04 |
| I | 1 | 2.803 | 7.279 | 39.294 | 77.815 | 52 | 0.16 | 0.04 |
| I | 1 | 2.844 | 7.599 | 39.366 | 77.851 | 59 | 0.18 | 0.04 |
| I | 1 | 2.855 | 7.387 | 39.316 | 77.826 | 54 | 0.16 | 0.04 |
| I | 1 | 2.772 | 7.540 | 39.343 | 77.840 | 57 | 0.17 | 0.04 |
| I | 1 | 2.721 | 7.883 | 39.392 | 77.864 | 62 | 0.19 | 0.05 |
| I | 1 | 2.820 | 7.178 | 39.330 | 77.833 | 56 | 0.17 | 0.04 |
| I | 1 | 2.815 | 7.280 | 39.283 | 77.809 | 51 | 0.15 | 0.04 |
| I | 1 | 2.819 | 7.279 | 39.292 | 77.814 | 52 | 0.16 | 0.04 |
| I | 1 | 2.906 | 6.962 | 39.243 | 77.789 | 47 | 0.14 | 0.04 |
| I | 1 | 2.820 | 7.314 | 39.318 | 77.827 | 55 | 0.16 | 0.04 |
| I | 1 | 2.920 | 7.484 | 39.303 | 77.819 | 53 | 0.16 | 0.04 |
| I | 1 | 2.843 | 7.549 | 39.325 | 77.830 | 55 | 0.17 | 0.04 |
| I | 1 | 2.860 | 7.508 | 39.318 | 77.827 | 55 | 0.16 | 0.04 |
| I | 1 | 2.822 | 7.213 | 39.331 | 77.834 | 56 | 0.17 | 0.04 |
| I | 1 | 2.769 | 7.482 | 39.323 | 77.830 | 55 | 0.16 | 0.04 |
| I | 1 | 2.811 | 7.067 | 39.267 | 77.801 | 49 | 0.15 | 0.04 |
| I | 1 | 2.800 | 7.345 | 39.305 | 77.820 | 53 | 0.16 | 0.04 |
| I | 1 | 2.772 | 7.458 | 39.319 | 77.827 | 55 | 0.16 | 0.04 |
| I | 1 | 2.822 | 7.346 | 39.320 | 77.828 | 55 | 0.16 | 0.04 |

### Limits

As a test, six supercells were drawn from the harmonic phonons' own distribution of displacements, with zero-point motion. This is the rms force that the harmonic constants miss in them, as a share of the whole, at the first of 100, 300 and 600 K where it passes 40%. A large share need not shift an element's mean frequency much.

| T (K) | All atoms of S14 | Mn | Sr | Ag | I |
| --- | --- | --- | --- | --- | --- |
| 100 | 30% | 23% | 21% | 45% | 28% |
| 300 | 58% | 40% | 40% | 80% | 51% |

The motion is harmonic, so the peaks are symmetric. These values have no error bar of their own. With the force constants interpolated between the supercell's own wave vectors, S14 has imaginary modes down to 0.32i THz, which are left out of any sum that meets them. At q = (−2/11, −1/11, 1/11) in the conventional cell's reciprocal axes, interpolation gives 0.32i THz, and a supercell that holds that wave vector gives 0.32 THz. So that mode is an artefact of the interpolation. False softness tends to overstate the atoms' thermal motion, and makes other values that hang on the lowest modes less sure. The potential has no spins, so magnetic order, its heat capacity and its coupling to the lattice are left out. In S14 58% of the rms force at 300 K isn't harmonic, so its values at that temperature and above are rough. For Ag in S14 45% of the rms force isn't harmonic at 100 K, so that element's motion is rough from there. No separate long-range electric term is added to the phonons, so the splitting of longitudinal from transverse optical modes is missing at Γ and rough near it.

## Optical properties of SrMnAg2I8 in polymorph S14

It is one ordered structure, in space group P1.

#### Set-up

The cell has 48 atoms, and these vectors in Å, which fix the axes x, y and z and all fractional coordinates: a₁ = (4.4294, 0.0019, 0.0008); a₂ = (0.0498, 17.5502, 0.0085); a₃ = (0.2152, 3.3877, 22.1978). The ground state is that of r²SCAN+rVV10 in VASP, at 600 eV on a 5×2×1 mesh, with 476 valence electrons. A Hubbard U − J of 1.8 eV on the d shell of Mn is added, as calculated in VASP for this composition, chosen within the range tried to match HSE06's moment, and the structure is kept as it was relaxed, without a U and with the relaxation's own spins. The spins are in the lowest collinear order that was found for a cell of 48 atoms, with opposed sublattices.

```
       N       E                     dE             d eps       ncg     rms          rms(c)
DAV:   1     0.671865445426E+04    0.67187E+04   -0.22699E+05  7890   0.175E+03
DAV:   2     0.229563057162E+03   -0.64891E+04   -0.62296E+04 10530   0.847E+02
DAV:   3    -0.102693086238E+04   -0.12565E+04   -0.11907E+04 13680   0.386E+02
DAV:   4    -0.122177708426E+04   -0.19485E+03   -0.17852E+03 12810   0.122E+02
DAV:   5    -0.126417615593E+04   -0.42399E+02   -0.38856E+02 13680   0.613E+01
DAV:   6    -0.127558701710E+04   -0.11411E+02   -0.10913E+02 12885   0.235E+01    0.582E+01
DAV:   7    -0.110118569602E+04    0.17440E+03   -0.43582E+02 11775   0.110E+02    0.427E+01
DAV:   8    -0.110033474656E+04    0.85095E+00   -0.13549E+02 12780   0.109E+02    0.330E+01
DAV:   9    -0.110269630822E+04   -0.23616E+01   -0.13303E+01 12240   0.172E+01    0.266E+01
DAV:  10    -0.110537110872E+04   -0.26748E+01   -0.55779E+00 12345   0.359E+01    0.157E+01
DAV:  11    -0.110499348630E+04    0.37762E+00   -0.88489E+00 12195   0.451E+01    0.945E+00
DAV:  12    -0.110552637136E+04   -0.53289E+00   -0.33880E+00 12150   0.136E+01    0.670E+00
DAV:  13    -0.110555803810E+04   -0.31667E-01   -0.36821E-01 13410   0.239E+00    0.665E+00
DAV:  14    -0.110556583876E+04   -0.78007E-02   -0.19301E-02 12525   0.643E-01    0.666E+00
DAV:  15    -0.110556095236E+04    0.48864E-02   -0.37818E-02 10755   0.280E+00    0.639E+00
DAV:  16    -0.110610106918E+04   -0.54012E+00   -0.16018E+00 10920   0.121E+01    0.749E+00
DAV:  17    -0.110574465245E+04    0.35642E+00   -0.93279E-01 11130   0.136E+01    0.542E+00
DAV:  18    -0.110566995323E+04    0.74699E-01   -0.38175E-01 12660   0.364E+00    0.401E+00
DAV:  19    -0.110566388424E+04    0.60690E-02   -0.74686E-02 13245   0.110E+00    0.320E+00
DAV:  20    -0.110562874515E+04    0.35139E-01   -0.30782E-02 11835   0.266E+00    0.226E+00
DAV:  21    -0.110560212770E+04    0.26617E-01   -0.16830E-01 12210   0.438E+00    0.361E-01
DAV:  22    -0.110560655063E+04   -0.44229E-02   -0.62953E-02 11190   0.799E-01    0.448E-01
DAV:  23    -0.110560515820E+04    0.13924E-02   -0.62775E-03 12510   0.815E-01    0.560E-01
DAV:  24    -0.110560537362E+04   -0.21541E-03   -0.60798E-03 12630   0.418E-01    0.694E-01
DAV:  25    -0.110560446641E+04    0.90721E-03   -0.81790E-04 12390   0.222E-01    0.511E-01
DAV:  26    -0.110560359033E+04    0.87608E-03   -0.45122E-03 12285   0.617E-01    0.103E-01
DAV:  27    -0.110560382619E+04   -0.23586E-03   -0.21136E-03 12585   0.152E-01    0.127E-01
DAV:  28    -0.110560378757E+04    0.38620E-04   -0.78302E-05  7695   0.131E-01    0.626E-02
DAV:  29    -0.110560382863E+04   -0.41058E-04   -0.44115E-04 10695   0.122E-01    0.813E-02
DAV:  30    -0.110560384194E+04   -0.13308E-04   -0.62889E-05  7125   0.462E-02
   1 F= -.11056038E+04 E0= -.11056038E+04  d E =-.444443E-24  mag=    -0.0000
```

Its density was then held while many empty bands were found on other meshes. ε₂ is the sum of the squared dipoles of all the vertical transitions at each energy, broadened by Gaussians of 0.1 eV, since tetrahedra need too much memory in so large a cell. This treats electrons and holes as independent, so it has no excitons, no local fields and no transitions that need a phonon. These are the optical run's main settings.

```
ENCUT = 600
NBANDS = 707
ISMEAR = 0
SIGMA = 0.1
ISPIN = 2
LDAU = True
LDAUL = 2 -1 -1 -1
LDAUU = 1.8 0.0 0.0 0.0
METAGGA = R2SCAN
LUSE_VDW = True
BPARAM = 11.95
CPARAM = 0.0093
ICHARG = 11
LOPTICS = True
OMEGAMAX = 120
NEDOS = 12001
CSHIFT = 1e-06
```

#### Convergence

Both meshes are moved off Γ by half a step, along each axis that has more than one point. A point that lies right on a light band's edge gives that edge too much weight, and here the edge is at Γ.

On the 4×1×1 mesh VASP's real part begins with the static tensor:

```
  frequency dependent      REAL DIELECTRIC FUNCTION (independent particle, no local field effects) density-density
     E(ev)        X           Y           Z
    0.000000    5.703796   11.868587    4.795901
```

On the 5×1×1 mesh VASP's real part begins with the static tensor:

```
  frequency dependent      REAL DIELECTRIC FUNCTION (independent particle, no local field effects) density-density
     E(ev)        X           Y           Z
    0.000000    5.749553   11.860412    4.797868
```

| Mesh | Distinct points | Bands | Complete to (eV) | Least direct gap (eV) | ε₁(0) along x | Along y | Along z | Mean |
| --- | --- | --- | --- | --- | --- | --- | --- | --- |
| 4×1×1 | 2 | 720 | 22.61 | 1.032 | 5.701 | 11.851 | 4.795 | 7.449 |
| 5×1×1 | 3 | 720 | 22.49 | 1.002 | 5.747 | 11.852 | 4.797 | 7.465 |

A run is complete up to its top band's lowest level, measured from the valence top. VASP rounds the number of bands up to suit its processors, so two meshes can have unlike numbers. The finer mesh is the one used from here on. As a check, the static limit was also summed directly from the dipoles at the mesh's points, as ε = 1 + (8π e²/V) Σ w r²/ΔE, where r² is the squared dipole as a mean over x, y and z, with e² = 14.400 eV Å, V = 1725.45 Å³ and w each point's weight with its spins. That gives 7.463, against 7.469 from VASP. Up to 20 eV, where both runs are complete, this sum is 7.381 on the coarser mesh and 7.393 on the finer. The table shows how this sum and the oscillator strengths build up with the transitions' energy.

| Up to (eV) | ε₁(0) so far | Electrons' worth of strength |
| --- | --- | --- |
| 2 | 3.276 | 7.03 |
| 3 | 3.930 | 11.55 |
| 4 | 4.122 | 14.61 |
| 5 | 4.619 | 27.38 |
| 6 | 5.177 | 48.60 |
| 7 | 5.821 | 82.64 |
| 8 | 6.311 | 116.80 |
| 9 | 6.642 | 146.67 |
| 10 | 6.873 | 172.55 |
| 12 | 7.147 | 213.10 |
| 14 | 7.268 | 238.26 |
| 16 | 7.332 | 256.20 |
| 18 | 7.371 | 270.00 |
| 20 | 7.393 | 280.25 |
| 22 | 7.413 | 290.87 |
| 24 | 7.442 | 310.36 |
| 26 | 7.452 | 317.89 |
| 28 | 7.455 | 320.80 |
| 30 | 7.457 | 322.30 |
| all | 7.463 | 340.22 |

A complete set of bands would give about the cell's 476 electrons, so 136 are missing, all in transitions above 22.49 eV. One electron's strength at the energy ΔE adds (4π e² ħ²/mV)/ΔE² = 0.80 eV²/ΔE² to the static permittivity. So the permittivity here is too low, by at most 136 × 0.80/22.49² = 0.21, and by less as far as those transitions lie higher.

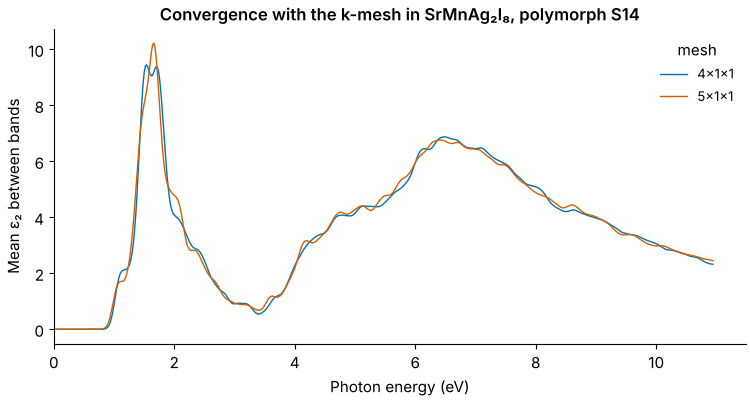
The mean ε₂ of transitions between bands on each k-mesh, as calculated, with no shift and no further smoothing.

#### The gap

The band edges were sought on the finer mesh and in a further run at the held density, at Γ and at the points where the band edges lay without a U. These are VASP's levels in eV round the gap, where the edges and the least direct gap lie.

```
 spin component 2
 k-point     2 :       0.0000    0.0000    0.0000
  band No.  band energies     occupation
    237       2.6615      1.00000
    238       2.7478      1.00000
    239       3.6978      0.00000
    240       3.7287      0.00000
```

So r²SCAN+rVV10+U has the valence top at Γ, spin 2 and the conduction bottom at Γ, spin 2, and its gap is 3.6978 − 2.7478 = 0.950 eV. The least direct gap is 0.950 eV, at Γ, spin 2.

A semilocal functional tends to make gaps too narrow, so the levels were calculated again in the hybrid HSE06, with no U. A gap needs fewer k-points than a spectrum does. It was run at 500 eV on a 3×1×1 mesh, with the points where the band edges lay without a U added at no weight where the mesh lacks them. r²SCAN+U was run first with the same settings and no rVV10, to give the starting orbitals and a gap to compare with.

```
 spin component 1
 k-point     1 :       0.0000    0.0000    0.0000
  band No.  band energies     occupation
    237       2.6931      1.00000
    238       2.7330      1.00000
    239       3.7030      0.00000
    240       3.7273      0.00000
 k-point     2 :       0.3333    0.0000    0.0000
  band No.  band energies     occupation
    237       2.5982      1.00000
    238       2.6480      1.00000
    239       3.8580      0.00000
    240       3.9092      0.00000
 spin component 2
 k-point     1 :       0.0000    0.0000    0.0000
  band No.  band energies     occupation
    237       2.6720      1.00000
    238       2.7609      1.00000
    239       3.7024      0.00000
    240       3.7274      0.00000
 k-point     2 :       0.3333    0.0000    0.0000
  band No.  band energies     occupation
    237       2.6299      1.00000
    238       2.6566      1.00000
    239       3.8583      0.00000
    240       3.9092      0.00000
```

Its gap is 3.7024 − 2.7609 = 0.942 eV, and its least direct gap among these few points 0.942 eV. The hybrid then took these settings and cycles.

```
ENCUT = 500
NBANDS = 255
ISPIN = 2
GGA = PE
LHFCALC = True
HFSCREEN = 0.20787
PRECFOCK = Fast
```

```
       N       E                     dE             d eps       ncg     rms          rms(c)
DAV:   1    -0.176855306021E+03   -0.17686E+03   -0.58490E+00  3375   0.153E+01    0.415E+00
DAV:   2    -0.177024120477E+03   -0.16881E+00   -0.14797E+00  3540   0.452E+00    0.636E+00
DAV:   3    -0.177032526359E+03   -0.84059E-02   -0.17395E-01  3675   0.258E+00    0.806E+00
DAV:   4    -0.177028302172E+03    0.42242E-02   -0.40032E-02  3645   0.140E+00    0.700E+00
DAV:   5    -0.177027006229E+03    0.12959E-02   -0.82299E-03  2445   0.587E-01    0.537E+00
DAV:   6    -0.177026474614E+03    0.53162E-03   -0.45802E-03  1800   0.355E-01    0.414E+00
DAV:   7    -0.177026043743E+03    0.43087E-03   -0.73508E-04  1200   0.245E-01
   1 F= -.17702604E+03 E0= -.17702604E+03  d E =-.209879E-58  mag=    -0.0000
```

These are its levels at every point that was run.

```
 spin component 1
 k-point     1 :       0.0000    0.0000    0.0000
  band No.  band energies     occupation
    237       2.2876      1.00000
    238       2.3470      1.00000
    239       3.8357      0.00000
    240       3.8607      0.00000
 k-point     2 :       0.3333    0.0000    0.0000
  band No.  band energies     occupation
    237       2.1901      1.00000
    238       2.2504      1.00000
    239       3.9993      0.00000
    240       4.0564      0.00000
 spin component 2
 k-point     1 :       0.0000    0.0000    0.0000
  band No.  band energies     occupation
    237       2.2726      1.00000
    238       2.3638      1.00000
    239       3.8353      0.00000
    240       3.8608      0.00000
 k-point     2 :       0.3333    0.0000    0.0000
  band No.  band energies     occupation
    237       2.2208      1.00000
    238       2.2493      1.00000
    239       3.9994      0.00000
    240       4.0563      0.00000
```

The valence top lies at Γ in spin 2 and the conduction bottom at Γ in spin 2, so the gap is 3.8353 − 2.3638 = 1.472 eV. Among these points the least direct gap is 1.472 eV, at Γ. At the same settings the hybrid thus changes the gap by +0.530 eV. Those settings, with no rVV10, a lower cutoff and fewer points, take the gap from r²SCAN+rVV10+U's 0.950 to 0.942 eV, which no error bar here covers. Against the gap of the spectrum's own bands, HSE06's lies 1.4715 − 0.9500 = 0.5215 eV higher. Moving all their empty levels up by that puts their least direct gap at 0.950 + 0.521 = 1.47 eV.

These are the gaps within each spin, from the levels of those two runs.

| Spin | r²SCAN+U (eV) | HSE06 (eV) | Change |
| --- | --- | --- | --- |
| 1 | 0.970 | 1.489 | +0.519 |
| 2 | 0.942 | 1.472 | +0.530 |

For an error bar both were run again on a 2×1×1 mesh. First r²SCAN+U, then HSE06:

```
 spin component 2
 k-point     1 :       0.0000    0.0000    0.0000
  band No.  band energies     occupation
    237       2.6841      1.00000
    238       2.7714      1.00000
    239       3.7156      0.00000
    240       3.7429      0.00000
```

```
 spin component 2
 k-point     1 :       0.0000    0.0000    0.0000
  band No.  band energies     occupation
    237       2.2850      1.00000
    238       2.3753      1.00000
    239       3.8514      0.00000
    240       3.8813      0.00000
```

Here the gaps are 3.7156 − 2.7714 = 0.944 eV and 3.8514 − 2.3753 = 1.476 eV, so the hybrid's change is +0.532 eV. HSE06's gaps on the two meshes differ by |1.4715 − 1.4761| = 0.0046 eV.

Heavy atoms' orbitals make up part of the band edges, so r²SCAN+U was also run with spinors and spin–orbit coupling, self-consistently on a 3×1×1 mesh with the points where the band edges lay without a U added, and with the spins along z. Without the coupling it gave edges that are already printed above. These are the edges with it, where each level holds one electron.

```
 k-point     1 :       0.0000    0.0000    0.0000
  band No.  band energies     occupation
    473       2.8243      1.00000
    474       2.8403      1.00000
    475       2.8629      1.00000
    476       2.8818      1.00000
    477       3.7566      0.00000
    478       3.7577      0.00000
    479       3.7799      0.00000
    480       3.7803      0.00000
```

The gap goes from 3.7024 − 2.7609 = 0.942 eV to 3.7566 − 2.8818 = 0.875 eV, a change of -0.067 eV. Added to HSE06's gap, that gives 1.40 eV. The spectrum below leaves the coupling out.

#### Which transitions are allowed

A transition's oscillator strength along an axis is f = ΔE |r|² / (ħ²/2m), with r the dipole between its two states, read from VASP's file WAVEDER. It is added up over degenerate levels, for one spin. ħ²/2m is 3.810 eV Å². Here and below, physical constants are CODATA's. V1 is the highest filled band and C1 the lowest empty one. Here a transition counts as allowed if f reaches 0.05 along some axis, as forbidden if it stays under 0.001, and as weak in between. These are the lowest at the points of the further run, among those from at most the 11 highest filled bands to at most the 7 lowest empty ones, with r²SCAN+rVV10+U's own energies.

At (0.1, 0, 0):

| ΔE (eV) | Spin | From | To | r² along x, y, z (Å²) | f along x | f along y | f along z | Kind |
| --- | --- | --- | --- | --- | --- | --- | --- | --- |
| 1.002 | 2 | V1 (I p 67% and Ag d 22%) | C1 (I p 85%) | 0.0113, 0.8844, 0.0666 | 0.0030 | 0.2326 | 0.0175 | allowed |
| 1.029 | 2 | V1 (I p 67% and Ag d 22%) | C2 (I p 86%) | 0.0366, 1.2834, 0.0011 | 0.0099 | 0.3467 | 0.0003 | allowed |
| 1.041 | 1 | V1 (I p 73%, Mn d 14% and Ag d 11%) | C1 (I p 85%) | 0.0383, 0.0851, 0.0052 | 0.0105 | 0.0232 | 0.0014 | weak |
| 1.062 | 1 | V2 (I p 74% and Ag d 21%) | C1 (I p 85%) | 0.0089, 0.2822, 0.0730 | 0.0025 | 0.0786 | 0.0203 | allowed |
| 1.065 | 2 | V2 (I p 73% and Ag d 17%) | C1 (I p 85%) | 0.0361, 0.1377, 0.0839 | 0.0101 | 0.0385 | 0.0235 | weak |
| 1.068 | 1 | V1 (I p 73%, Mn d 14% and Ag d 11%) | C2 (I p 86%) | 0.0009, 0.0578, 0.0341 | 0.0003 | 0.0162 | 0.0096 | weak |
| 1.077 | 1 | V3 (I p 71% and Ag d 24%) | C1 (I p 85%) | 0.0445, 0.7680, 0.1781 | 0.0126 | 0.2172 | 0.0504 | allowed |
| 1.089 | 1 | V2 (I p 74% and Ag d 21%) | C2 (I p 86%) | 0.0065, 0.6746, 0.0008 | 0.0019 | 0.1928 | 0.0002 | allowed |
| 1.092 | 2 | V2 (I p 73% and Ag d 17%) | C2 (I p 86%) | 0.0062, 0.3575, 0.0005 | 0.0018 | 0.1024 | 0.0001 | allowed |
| 1.096 | 2 | V3 (I p 78% and Ag d 18%) | C1 (I p 85%) | 0.0392, 0.2284, 0.0649 | 0.0113 | 0.0657 | 0.0187 | allowed |
| 1.105 | 1 | V3 (I p 71% and Ag d 24%) | C2 (I p 86%) | 0.0423, 0.9261, 0.0000 | 0.0123 | 0.2686 | 0.0000 | allowed |
| 1.123 | 2 | V3 (I p 78% and Ag d 18%) | C2 (I p 86%) | 0.0015, 0.0046, 0.0026 | 0.0004 | 0.0014 | 0.0008 | weak |

At Γ:

| ΔE (eV) | Spin | From | To | r² along x, y, z (Å²) | f along x | f along y | f along z | Kind |
| --- | --- | --- | --- | --- | --- | --- | --- | --- |
| 0.950 | 2 | V1 (I p 69%, Ag d 19% and Mn d 10%) | C1 (I p 84%) | 0.0000, 0.7372, 0.0516 | 0.0000 | 0.1838 | 0.0129 | allowed |
| 0.972 | 1 | V1 (I p 74%, Mn d 13% and Ag d 11%) | C1 (I p 84%) | 0.0330, 0.0635, 0.0001 | 0.0084 | 0.0162 | 0.0000 | weak |
| 0.981 | 2 | V1 (I p 69%, Ag d 19% and Mn d 10%) | C2 (I p 85%) | 0.0532, 1.1791, 0.0059 | 0.0137 | 0.3036 | 0.0015 | allowed |
| 1.003 | 1 | V1 (I p 74%, Mn d 13% and Ag d 11%) | C2 (I p 85%) | 0.0043, 0.1162, 0.0411 | 0.0011 | 0.0306 | 0.0108 | weak |
| 1.019 | 1 | V2 (I p 68% and Ag d 29%) | C1 (I p 84%) | 0.0378, 1.3384, 0.3508 | 0.0101 | 0.3581 | 0.0939 | allowed |
| 1.036 | 2 | V2 (I p 72% and Ag d 23%) | C1 (I p 84%) | 0.1528, 0.6887, 0.2783 | 0.0415 | 0.1873 | 0.0757 | allowed |
| 1.050 | 1 | V2 (I p 68% and Ag d 29%) | C2 (I p 85%) | 0.0950, 1.5656, 0.0001 | 0.0262 | 0.4315 | 0.0000 | allowed |
| 1.056 | 2 | V3 (I p 78% and Ag d 18%) | C1 (I p 84%) | 0.0024, 0.1144, 0.0263 | 0.0007 | 0.0317 | 0.0073 | weak |
| 1.060 | 1 | V3 (I p 76% and Ag d 22%) | C1 (I p 84%) | 0.0860, 0.0895, 0.0949 | 0.0239 | 0.0249 | 0.0264 | weak |
| 1.067 | 2 | V2 (I p 72% and Ag d 23%) | C2 (I p 85%) | 0.0573, 0.4542, 0.0029 | 0.0161 | 0.1272 | 0.0008 | allowed |
| 1.087 | 2 | V3 (I p 78% and Ag d 18%) | C2 (I p 85%) | 0.0010, 0.2716, 0.0015 | 0.0003 | 0.0775 | 0.0004 | allowed |
| 1.091 | 1 | V3 (I p 76% and Ag d 22%) | C2 (I p 85%) | 0.0295, 0.0000, 0.0130 | 0.0084 | 0.0000 | 0.0037 | weak |

The lowest transition, at Γ, goes from I p 69%, Ag d 19% and Mn d 10% to I p 84%. It is allowed, with f = 0.184 along y.

#### The spectrum

These are rows of VASP's imaginary part, every 0.1 eV and then every 0.5, on the 5×1×1 mesh, from just under the gap, before any shift.

```
  frequency dependent IMAGINARY DIELECTRIC FUNCTION (independent particle, no local field effects) density-density
     E(ev)      X         Y         Z
    0.700000    0.000002    0.000094    0.000006
    0.800000    0.000430    0.017317    0.001063
    0.900000    0.017150    0.507133    0.035016
    1.000000    0.128430    2.852547    0.266453
    1.100000    0.249654    4.401932    0.579630
    1.200000    0.393019    4.844790    0.532731
    1.300000    0.751682    8.386397    0.386007
    1.400000    1.947302   15.613974    0.362168
    1.500000    3.887395   20.294176    0.418539
    1.600000    3.844921   24.681366    0.371806
    1.700000    2.960287   25.780312    0.300943
    1.800000    2.589002   16.879627    0.263591
    1.900000    2.901098   12.038060    0.308545
    2.000000    2.575285   11.313574    0.295433
    2.100000    2.408829   10.465933    0.286642
    2.200000    2.257954    6.903494    0.314936
    2.300000    2.295931    5.854155    0.302428
    2.400000    2.308944    5.446561    0.294798
    2.500000    2.242587    4.102669    0.275661
    2.600000    1.583117    3.775319    0.235463
    2.700000    1.100351    3.650498    0.186589
    2.800000    0.903221    2.738177    0.168919
    2.900000    0.714315    2.241456    0.166326
    3.000000    0.571659    2.079785    0.153990
    3.100000    0.496769    2.031816    0.129526
    3.200000    0.494256    2.023684    0.113066
    3.300000    0.474801    1.701988    0.122176
    3.400000    0.453738    1.421026    0.148620
    3.500000    0.664704    1.599375    0.279409
    3.600000    0.815540    2.137502    0.547167
    3.700000    0.910694    1.849776    0.677436
    3.800000    1.237417    1.870997    0.809846
    3.900000    1.604499    2.294849    1.205104
    4.000000    1.810762    2.978607    1.796554
    4.100000    2.212090    3.782996    2.647381
    4.200000    2.657197    3.977825    2.867925
    4.300000    2.599242    3.731658    2.915087
    4.400000    2.734929    3.695076    3.229374
    4.500000    2.846820    3.877699    3.683941
    4.600000    3.213153    4.012829    4.152032
    4.700000    3.668114    4.120186    4.552468
    4.800000    3.854262    3.903327    4.732442
    4.900000    3.820700    3.829964    4.744968
    5.000000    3.746547    3.900316    5.169789
    5.100000    3.802851    4.114576    5.320886
    5.200000    3.944315    4.082955    4.841336
    5.300000    4.073149    4.153152    4.664681
    5.400000    4.233987    4.790329    4.747623
    5.500000    4.329380    5.036755    4.941134
    5.600000    4.475213    4.846240    5.115494
    5.700000    4.884448    5.279419    5.269695
    5.800000    5.088577    5.585972    5.479340
    5.900000    5.351716    5.629564    5.738022
    6.000000    5.599270    6.141376    6.127609
    6.100000    5.601716    6.514749    6.571198
    6.200000    5.950793    6.599346    6.827971
    6.300000    6.718940    6.575186    6.831487
    6.400000    6.916151    6.480234    6.886286
    6.500000    6.878807    6.438081    6.867908
    6.600000    7.005521    6.104309    6.814753
    6.700000    7.244138    6.015802    6.706488
    6.800000    7.102498    6.095097    6.467082
    6.900000    7.109430    5.920769    6.387723
    7.000000    7.015746    5.765478    6.537014
    7.100000    7.026049    5.539659    6.526224
    7.200000    6.956184    5.385718    6.237243
    7.300000    6.568435    5.547814    5.895336
    7.400000    6.360939    5.559883    5.694705
    7.500000    6.469106    5.544399    5.571639
    7.600000    6.202617    5.316615    5.444311
    7.700000    5.733809    5.090876    5.326988
    7.800000    5.477302    4.971474    5.200242
    7.900000    5.351718    4.805212    4.992332
    8.000000    5.238530    4.572787    4.863870
    8.100000    5.024718    4.436995    4.872397
    8.200000    4.828519    4.404656    4.870389
    8.300000    4.653062    4.358211    4.632150
    8.400000    4.509440    4.201554    4.449730
    8.500000    4.522440    4.164383    4.391734
    8.600000    4.631785    4.189642    4.492652
    8.700000    4.598806    4.049773    4.348574
    8.800000    4.321696    3.967949    4.187333
    8.900000    4.055134    3.900805    4.284508
    9.000000    3.986802    3.671324    4.368811
    9.100000    3.994851    3.546077    4.194564
    9.200000    3.989944    3.354667    3.992215
    9.300000    3.739287    3.102818    3.868433
    9.400000    3.419060    3.103052    3.677633
    9.500000    3.362574    3.163901    3.586326
    9.600000    3.338898    3.155375    3.625275
    9.700000    3.275928    3.035620    3.482155
    9.800000    3.233721    2.847685    3.270914
    9.900000    3.129923    2.738959    3.202377
   10.000000    3.067042    2.684557    3.180337
   10.100000    3.033266    2.715686    3.204411
   10.200000    2.950771    2.708543    3.078167
   10.300000    2.905447    2.599151    2.952642
   10.400000    2.792226    2.489699    2.913073
   10.500000    2.667400    2.467306    2.891426
   10.600000    2.602905    2.471501    2.819478
   10.700000    2.540222    2.390782    2.805426
   10.800000    2.487450    2.284350    2.762791
   10.900000    2.450424    2.264687    2.714938
   11.000000    2.318025    2.196922    2.648442
   11.500000    1.875941    1.813250    2.137438
   12.000000    1.707658    1.453352    1.779254
   12.500000    1.525986    1.223644    1.501969
   13.000000    1.274834    1.031127    1.291625
   13.500000    1.016958    0.949842    1.104558
   14.000000    0.937039    0.809404    0.936425
   14.500000    0.810385    0.942483    0.835813
   15.000000    0.750310    0.668895    0.779940
   15.500000    0.678533    0.744690    0.704981
   16.000000    0.641632    0.583787    0.650489
   16.500000    0.588956    0.511880    0.562603
   17.000000    0.511031    0.487310    0.514818
   17.500000    0.484254    0.442905    0.466488
   18.000000    0.432566    0.398107    0.431735
   18.500000    0.368148    0.343671    0.370049
   19.000000    0.349600    0.321438    0.331460
   19.500000    0.326414    0.301612    0.315113
   20.000000    0.294413    0.284020    0.288191
   20.500000    0.280452    0.285013    0.287483
   21.000000    0.316446    0.287453    0.314642
   21.500000    0.401087    0.353950    0.413889
   22.000000    0.263785    0.366852    0.388966
```

Every transition under 30 eV was moved up by the 0.521 eV that brings the gap to HSE06's, with its dipole kept, and ε₁ was found again. That takes the mean static permittivity from 7.47 to 6.51, with principal values from 4.47 to 9.84.

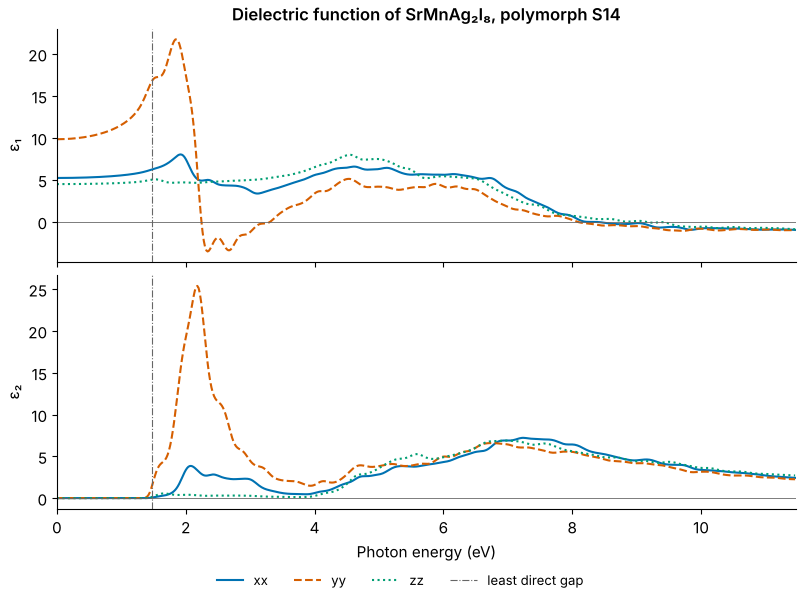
The real (top) and imaginary (bottom) diagonal parts of the dielectric tensor from independent transitions in r²SCAN+rVV10+U, moved up by 0.52 eV to HSE06's gap, smoothed by 0.05 eV.

The table gives the tensor that results, in the axes above, each value as a mean over 0.02 eV. The complex index is n + ik = √ε, the absorption coefficient is α = 4πk/λ, and the reflectance face on is |(√ε − 1)/(√ε + 1)|². In the table n, k and α are those of the mean of the tensor's diagonal, and R is the mean over its three principal polarisations.

| Energy (eV) | ε₁ xx | ε₁ yy | ε₁ zz | ε₁ xy | ε₁ xz | ε₁ yz | ε₂ xx | ε₂ yy | ε₂ zz | ε₂ xy | ε₂ xz | ε₂ yz | n | k | α (1/µm) | R (%) |
| --- | --- | --- | --- | --- | --- | --- | --- | --- | --- | --- | --- | --- | --- | --- | --- | --- |
| 0.0 | 5.21 | 9.83 | 4.48 | 0.08 | 0.00 | 0.26 | 0.00 | 0.00 | 0.00 | 0.00 | 0.00 | 0.00 | 2.551 | 0.000 | 0.00 | 18.3 |
| 0.5 | 5.28 | 10.17 | 4.51 | 0.08 | 0.00 | 0.27 | 0.00 | 0.00 | 0.00 | 0.00 | 0.00 | 0.00 | 2.579 | 0.000 | 0.00 | 18.6 |
| 0.6 | 5.31 | 10.33 | 4.52 | 0.08 | 0.00 | 0.28 | 0.00 | 0.00 | 0.00 | 0.00 | 0.00 | 0.00 | 2.593 | 0.000 | 0.00 | 18.7 |
| 0.7 | 5.35 | 10.54 | 4.54 | 0.09 | 0.00 | 0.29 | 0.00 | 0.00 | 0.00 | 0.00 | 0.00 | 0.00 | 2.609 | 0.000 | 0.00 | 18.9 |
| 0.8 | 5.39 | 10.80 | 4.56 | 0.09 | 0.00 | 0.31 | 0.00 | 0.00 | 0.00 | 0.00 | 0.00 | 0.00 | 2.630 | 0.000 | 0.00 | 19.1 |
| 0.9 | 5.45 | 11.12 | 4.59 | 0.09 | 0.00 | 0.33 | 0.00 | 0.00 | 0.00 | 0.00 | 0.00 | 0.00 | 2.655 | 0.000 | 0.00 | 19.4 |
| 1.0 | 5.52 | 11.52 | 4.62 | 0.09 | -0.01 | 0.35 | 0.00 | 0.00 | 0.00 | 0.00 | 0.00 | 0.00 | 2.687 | 0.000 | 0.00 | 19.7 |
| 1.1 | 5.60 | 12.04 | 4.65 | 0.10 | -0.01 | 0.39 | 0.00 | 0.00 | 0.00 | 0.00 | 0.00 | 0.00 | 2.726 | 0.000 | 0.00 | 20.1 |
| 1.2 | 5.71 | 12.73 | 4.70 | 0.09 | -0.01 | 0.44 | 0.00 | 0.00 | 0.00 | 0.00 | 0.00 | 0.00 | 2.777 | 0.000 | 0.00 | 20.7 |
| 1.3 | 5.84 | 13.74 | 4.77 | 0.08 | -0.02 | 0.53 | 0.00 | 0.00 | 0.00 | 0.00 | 0.00 | 0.00 | 2.849 | 0.000 | 0.00 | 21.3 |
| 1.4 | 6.04 | 15.47 | 4.90 | 0.01 | -0.04 | 0.72 | 0.00 | 0.00 | 0.00 | 0.00 | 0.00 | 0.00 | 2.967 | 0.000 | 0.00 | 22.4 |
| 1.5 | 6.29 | 17.32 | 5.08 | -0.04 | -0.08 | 0.91 | 0.10 | 2.33 | 0.20 | -0.30 | -0.07 | 0.43 | 3.095 | 0.142 | 2.15 | 23.7 |
| 1.6 | 6.50 | 17.07 | 4.99 | 0.45 | 0.02 | 0.53 | 0.23 | 4.26 | 0.54 | -0.58 | -0.17 | 0.88 | 3.098 | 0.270 | 4.38 | 24.0 |
| 1.7 | 6.85 | 18.41 | 4.68 | 0.93 | 0.14 | 0.08 | 0.34 | 4.44 | 0.57 | -0.09 | -0.10 | 0.70 | 3.172 | 0.281 | 4.85 | 24.4 |
| 1.8 | 7.39 | 21.54 | 4.62 | 0.71 | 0.16 | 0.06 | 0.65 | 7.58 | 0.40 | 0.41 | 0.03 | 0.42 | 3.371 | 0.427 | 7.78 | 26.1 |
| 1.9 | 8.14 | 21.89 | 4.69 | 0.48 | 0.04 | 0.25 | 1.58 | 14.44 | 0.36 | 0.25 | 0.08 | 0.31 | 3.491 | 0.782 | 15.05 | 28.1 |
| 2.0 | 7.68 | 17.32 | 4.69 | 1.04 | 0.07 | 0.41 | 3.57 | 19.38 | 0.42 | 0.43 | -0.01 | 0.61 | 3.353 | 1.162 | 23.55 | 29.1 |
| 2.1 | 5.75 | 13.96 | 4.63 | 0.72 | 0.10 | 0.06 | 3.94 | 23.04 | 0.38 | 1.45 | 0.13 | 0.93 | 3.188 | 1.431 | 30.46 | 28.9 |
| 2.2 | 4.85 | 3.82 | 4.63 | -0.34 | -0.05 | -0.42 | 3.17 | 26.78 | 0.32 | 1.42 | 0.13 | 0.63 | 2.780 | 1.815 | 40.47 | 29.6 |
| 2.3 | 4.97 | -4.23 | 4.71 | -0.41 | -0.05 | -0.29 | 2.57 | 18.72 | 0.26 | 0.85 | 0.04 | 0.26 | 2.148 | 1.672 | 38.98 | 29.6 |
| 2.4 | 4.95 | -2.89 | 4.77 | -0.58 | -0.02 | -0.14 | 2.88 | 12.58 | 0.30 | 1.08 | 0.06 | 0.19 | 2.000 | 1.313 | 31.94 | 27.9 |
| 2.5 | 4.39 | -1.58 | 4.78 | -1.17 | -0.05 | -0.02 | 2.71 | 11.47 | 0.30 | 0.76 | 0.09 | 0.23 | 1.997 | 1.208 | 30.62 | 26.4 |
| 2.6 | 4.34 | -2.94 | 4.83 | -1.26 | -0.12 | -0.05 | 2.40 | 10.82 | 0.28 | -0.07 | 0.06 | 0.32 | 1.875 | 1.200 | 31.61 | 26.9 |
| 2.7 | 4.30 | -3.65 | 4.88 | -0.61 | -0.12 | -0.12 | 2.26 | 7.50 | 0.31 | -0.36 | 0.01 | 0.31 | 1.684 | 0.997 | 27.29 | 26.8 |
| 2.8 | 4.29 | -1.83 | 4.89 | -0.51 | -0.15 | -0.16 | 2.28 | 5.85 | 0.31 | -0.13 | -0.03 | 0.23 | 1.758 | 0.801 | 22.72 | 23.9 |
| 2.9 | 4.09 | -1.56 | 4.93 | -0.50 | -0.12 | -0.10 | 2.32 | 5.68 | 0.30 | -0.32 | -0.12 | 0.17 | 1.762 | 0.785 | 23.06 | 23.3 |
| 3.0 | 3.70 | -1.34 | 4.96 | -0.20 | -0.04 | -0.06 | 2.33 | 4.36 | 0.28 | -0.32 | -0.13 | 0.18 | 1.704 | 0.682 | 20.75 | 22.0 |
| 3.1 | 3.28 | -0.39 | 5.01 | -0.19 | -0.03 | -0.03 | 1.73 | 3.81 | 0.24 | -0.08 | -0.11 | 0.19 | 1.716 | 0.561 | 17.63 | 18.6 |
| 3.2 | 3.49 | -0.20 | 5.09 | -0.33 | -0.01 | -0.04 | 1.17 | 3.75 | 0.20 | -0.14 | -0.12 | 0.26 | 1.741 | 0.489 | 15.87 | 17.8 |
| 3.3 | 3.76 | -0.17 | 5.21 | -0.31 | 0.01 | -0.10 | 0.93 | 2.89 | 0.17 | -0.21 | -0.13 | 0.24 | 1.754 | 0.379 | 12.67 | 17.1 |
| 3.4 | 3.95 | 0.63 | 5.32 | -0.29 | 0.05 | -0.10 | 0.76 | 2.28 | 0.17 | -0.34 | -0.14 | 0.23 | 1.839 | 0.291 | 10.01 | 14.1 |
| 3.5 | 4.19 | 1.21 | 5.43 | -0.16 | 0.09 | -0.14 | 0.59 | 2.11 | 0.16 | -0.38 | -0.12 | 0.22 | 1.916 | 0.249 | 8.83 | 13.2 |
| 3.6 | 4.46 | 1.69 | 5.56 | -0.07 | 0.11 | -0.15 | 0.51 | 2.04 | 0.14 | -0.41 | -0.09 | 0.15 | 1.989 | 0.225 | 8.21 | 13.3 |
| 3.7 | 4.71 | 1.97 | 5.73 | 0.07 | 0.12 | -0.09 | 0.49 | 2.04 | 0.11 | -0.42 | -0.06 | 0.14 | 2.046 | 0.216 | 8.08 | 13.8 |
| 3.8 | 4.93 | 2.15 | 5.94 | 0.25 | 0.12 | -0.11 | 0.48 | 1.78 | 0.12 | -0.31 | -0.04 | 0.16 | 2.092 | 0.190 | 7.31 | 13.9 |
| 3.9 | 5.23 | 2.66 | 6.19 | 0.25 | 0.12 | -0.12 | 0.44 | 1.47 | 0.14 | -0.09 | -0.02 | 0.12 | 2.171 | 0.158 | 6.24 | 14.2 |
| 4.0 | 5.60 | 3.42 | 6.52 | 0.10 | 0.09 | -0.05 | 0.60 | 1.50 | 0.24 | -0.02 | 0.00 | 0.10 | 2.282 | 0.171 | 6.92 | 15.6 |
| 4.1 | 5.73 | 3.70 | 6.78 | 0.07 | 0.08 | -0.05 | 0.81 | 2.08 | 0.49 | -0.14 | -0.04 | 0.18 | 2.337 | 0.242 | 10.04 | 16.9 |
| 4.2 | 5.98 | 3.60 | 6.90 | 0.25 | 0.15 | -0.11 | 0.87 | 1.94 | 0.66 | -0.12 | -0.06 | 0.13 | 2.357 | 0.245 | 10.44 | 17.1 |
| 4.3 | 6.29 | 4.20 | 7.23 | 0.23 | 0.23 | -0.04 | 1.16 | 1.82 | 0.76 | 0.11 | 0.03 | 0.09 | 2.444 | 0.255 | 11.10 | 18.1 |
| 4.4 | 6.41 | 4.77 | 7.63 | 0.08 | 0.16 | 0.02 | 1.54 | 2.18 | 1.12 | 0.12 | 0.14 | 0.12 | 2.525 | 0.320 | 14.25 | 19.5 |
| 4.5 | 6.40 | 5.13 | 7.95 | 0.05 | 0.07 | 0.07 | 1.77 | 2.80 | 1.64 | 0.09 | 0.12 | 0.20 | 2.580 | 0.401 | 18.31 | 20.6 |
| 4.6 | 6.62 | 5.05 | 7.98 | 0.05 | 0.10 | 0.02 | 2.07 | 3.62 | 2.49 | 0.09 | 0.10 | 0.32 | 2.612 | 0.522 | 24.33 | 21.8 |
| 4.7 | 6.43 | 4.45 | 7.42 | 0.02 | 0.02 | -0.10 | 2.62 | 3.99 | 2.87 | 0.17 | 0.15 | 0.34 | 2.547 | 0.620 | 29.55 | 21.9 |
| 4.8 | 6.16 | 4.09 | 7.39 | -0.12 | 0.01 | -0.10 | 2.60 | 3.81 | 2.86 | 0.16 | 0.06 | 0.32 | 2.502 | 0.618 | 30.07 | 21.3 |
| 4.9 | 6.25 | 4.15 | 7.46 | -0.14 | 0.01 | -0.25 | 2.70 | 3.70 | 3.17 | 0.03 | 0.06 | 0.38 | 2.521 | 0.633 | 31.42 | 21.5 |
| 5.0 | 6.24 | 4.18 | 7.49 | -0.12 | 0.05 | -0.32 | 2.82 | 3.83 | 3.58 | 0.01 | 0.00 | 0.17 | 2.535 | 0.672 | 34.07 | 22.0 |
| 5.1 | 6.47 | 4.15 | 7.31 | -0.08 | 0.15 | -0.17 | 3.08 | 3.96 | 4.06 | -0.04 | 0.06 | 0.14 | 2.550 | 0.725 | 37.49 | 22.5 |
| 5.2 | 6.32 | 3.97 | 7.05 | -0.04 | 0.09 | -0.18 | 3.60 | 4.13 | 4.45 | 0.01 | 0.15 | 0.20 | 2.534 | 0.802 | 42.25 | 23.0 |
| 5.3 | 5.96 | 3.75 | 6.59 | -0.10 | 0.09 | -0.14 | 3.84 | 3.96 | 4.73 | 0.04 | 0.15 | 0.21 | 2.478 | 0.843 | 45.27 | 22.7 |
| 5.4 | 5.69 | 3.91 | 6.38 | -0.14 | 0.05 | -0.19 | 3.83 | 3.81 | 4.71 | -0.01 | 0.21 | 0.32 | 2.455 | 0.838 | 45.86 | 22.3 |
| 5.5 | 5.58 | 4.06 | 6.26 | -0.17 | -0.02 | -0.27 | 3.76 | 3.89 | 5.08 | -0.06 | 0.21 | 0.31 | 2.458 | 0.863 | 48.11 | 22.6 |
| 5.6 | 5.65 | 4.17 | 5.62 | -0.10 | -0.08 | -0.37 | 3.77 | 4.05 | 5.35 | -0.15 | 0.19 | 0.41 | 2.440 | 0.899 | 51.02 | 22.8 |
| 5.7 | 5.66 | 4.06 | 5.13 | -0.03 | -0.10 | -0.63 | 3.95 | 4.14 | 4.96 | -0.13 | 0.12 | 0.29 | 2.402 | 0.906 | 52.31 | 22.7 |
| 5.8 | 5.59 | 4.37 | 5.24 | -0.03 | -0.07 | -0.63 | 4.05 | 4.06 | 4.66 | -0.13 | 0.12 | 0.05 | 2.417 | 0.880 | 51.76 | 22.4 |
| 5.9 | 5.63 | 4.57 | 5.38 | 0.05 | -0.07 | -0.56 | 4.18 | 4.66 | 4.72 | -0.12 | 0.13 | -0.05 | 2.457 | 0.919 | 54.96 | 23.3 |
| 6.0 | 5.57 | 4.19 | 5.44 | 0.02 | -0.12 | -0.54 | 4.33 | 5.04 | 4.89 | -0.05 | 0.16 | -0.07 | 2.451 | 0.970 | 58.97 | 23.9 |
| 6.1 | 5.66 | 4.01 | 5.37 | 0.02 | -0.20 | -0.59 | 4.43 | 4.87 | 5.09 | -0.08 | 0.13 | -0.17 | 2.444 | 0.982 | 60.70 | 23.9 |
| 6.2 | 5.68 | 4.28 | 5.32 | 0.05 | -0.23 | -0.59 | 4.80 | 5.15 | 5.23 | -0.09 | 0.05 | -0.35 | 2.478 | 1.021 | 64.16 | 24.6 |
| 6.3 | 5.51 | 3.99 | 5.28 | 0.10 | -0.22 | -0.44 | 5.05 | 5.57 | 5.45 | -0.01 | -0.04 | -0.58 | 2.470 | 1.084 | 69.25 | 25.3 |
| 6.4 | 5.43 | 3.86 | 5.21 | -0.01 | -0.10 | -0.07 | 5.28 | 5.58 | 5.68 | 0.04 | -0.07 | -0.69 | 2.466 | 1.118 | 72.51 | 25.7 |
| 6.5 | 5.23 | 3.92 | 5.15 | 0.00 | -0.13 | 0.30 | 5.55 | 6.01 | 6.02 | -0.04 | 0.00 | -0.42 | 2.482 | 1.181 | 77.79 | 26.7 |
| 6.6 | 5.06 | 3.43 | 4.88 | -0.03 | -0.11 | 0.27 | 5.60 | 6.49 | 6.49 | 0.02 | -0.07 | 0.00 | 2.458 | 1.260 | 84.27 | 27.6 |
| 6.7 | 5.25 | 2.93 | 4.37 | -0.06 | -0.09 | -0.03 | 5.82 | 6.58 | 6.79 | -0.12 | -0.03 | 0.15 | 2.431 | 1.316 | 89.35 | 28.3 |
| 6.8 | 5.08 | 2.46 | 3.86 | 0.12 | -0.11 | -0.16 | 6.58 | 6.60 | 6.82 | -0.11 | -0.07 | 0.03 | 2.396 | 1.392 | 95.93 | 29.2 |
| 6.9 | 4.37 | 2.12 | 3.56 | 0.11 | -0.09 | -0.20 | 6.92 | 6.48 | 6.85 | 0.06 | -0.07 | 0.01 | 2.333 | 1.447 | 101.21 | 29.6 |
| 7.0 | 3.92 | 1.77 | 3.12 | -0.03 | -0.07 | -0.23 | 6.87 | 6.45 | 6.89 | 0.08 | -0.13 | -0.05 | 2.268 | 1.485 | 105.38 | 29.9 |
| 7.1 | 3.71 | 1.44 | 2.78 | -0.05 | 0.02 | -0.29 | 6.93 | 6.18 | 6.83 | -0.02 | -0.08 | -0.05 | 2.213 | 1.501 | 108.03 | 29.9 |
| 7.2 | 3.32 | 1.44 | 2.40 | 0.02 | -0.03 | -0.38 | 7.24 | 6.02 | 6.76 | -0.02 | -0.02 | -0.18 | 2.176 | 1.533 | 111.88 | 30.2 |
| 7.3 | 2.73 | 1.23 | 2.08 | -0.06 | -0.01 | -0.32 | 7.15 | 6.10 | 6.52 | 0.03 | -0.06 | -0.39 | 2.110 | 1.561 | 115.50 | 30.5 |
| 7.4 | 2.46 | 0.95 | 2.06 | -0.05 | -0.03 | -0.09 | 7.10 | 5.95 | 6.34 | -0.10 | 0.04 | -0.47 | 2.066 | 1.564 | 117.30 | 30.4 |
| 7.5 | 2.10 | 0.78 | 1.93 | 0.04 | -0.19 | 0.06 | 7.03 | 5.79 | 6.50 | -0.05 | -0.05 | -0.34 | 2.030 | 1.586 | 120.58 | 30.7 |
| 7.6 | 1.80 | 0.61 | 1.48 | 0.02 | -0.05 | 0.04 | 7.02 | 5.60 | 6.56 | -0.02 | -0.22 | -0.24 | 1.978 | 1.617 | 124.55 | 31.2 |
| 7.7 | 1.35 | 0.68 | 1.06 | 0.00 | 0.07 | 0.04 | 6.97 | 5.37 | 6.30 | 0.00 | -0.13 | -0.22 | 1.914 | 1.623 | 126.69 | 31.2 |
| 7.8 | 0.94 | 0.71 | 0.85 | -0.04 | 0.06 | 0.01 | 6.67 | 5.53 | 5.98 | -0.03 | -0.08 | -0.18 | 1.864 | 1.625 | 128.49 | 31.2 |
| 7.9 | 0.88 | 0.46 | 0.80 | 0.00 | 0.10 | -0.02 | 6.39 | 5.57 | 5.73 | -0.08 | -0.06 | -0.25 | 1.823 | 1.616 | 129.42 | 31.1 |
| 8.0 | 0.68 | 0.22 | 0.72 | 0.06 | 0.06 | 0.06 | 6.45 | 5.56 | 5.61 | -0.05 | 0.07 | -0.29 | 1.794 | 1.637 | 132.73 | 31.5 |
| 8.1 | 0.22 | -0.08 | 0.62 | 0.03 | -0.08 | 0.12 | 6.28 | 5.36 | 5.47 | 0.02 | 0.00 | -0.28 | 1.727 | 1.652 | 135.66 | 32.0 |
| 8.2 | -0.03 | -0.19 | 0.52 | 0.02 | -0.03 | 0.25 | 5.83 | 5.13 | 5.36 | -0.02 | -0.09 | -0.24 | 1.665 | 1.634 | 135.84 | 31.9 |
| 8.3 | -0.01 | -0.26 | 0.40 | 0.00 | 0.04 | 0.26 | 5.53 | 5.00 | 5.23 | 0.09 | -0.11 | -0.05 | 1.627 | 1.614 | 135.81 | 31.6 |
| 8.4 | -0.03 | -0.41 | 0.29 | -0.15 | 0.12 | 0.13 | 5.37 | 4.86 | 5.03 | 0.02 | -0.02 | -0.04 | 1.587 | 1.603 | 136.51 | 31.5 |
| 8.5 | -0.12 | -0.48 | 0.33 | -0.13 | 0.03 | 0.19 | 5.27 | 4.61 | 4.86 | -0.17 | 0.09 | -0.05 | 1.553 | 1.582 | 136.27 | 31.3 |
| 8.6 | -0.24 | -0.41 | 0.35 | 0.05 | -0.13 | 0.18 | 5.07 | 4.46 | 4.86 | -0.18 | 0.03 | 0.04 | 1.533 | 1.565 | 136.43 | 31.0 |
| 8.7 | -0.30 | -0.41 | 0.20 | 0.07 | -0.11 | 0.12 | 4.88 | 4.42 | 4.89 | -0.09 | -0.16 | 0.08 | 1.510 | 1.565 | 138.01 | 31.1 |
| 8.8 | -0.30 | -0.48 | 0.00 | 0.06 | 0.08 | 0.05 | 4.69 | 4.37 | 4.69 | -0.10 | -0.18 | 0.14 | 1.472 | 1.557 | 138.86 | 31.0 |
| 8.9 | -0.26 | -0.57 | 0.01 | 0.10 | 0.11 | -0.08 | 4.53 | 4.23 | 4.48 | -0.09 | -0.06 | 0.09 | 1.441 | 1.532 | 138.21 | 30.7 |
| 9.0 | -0.15 | -0.50 | 0.11 | 0.12 | 0.08 | -0.12 | 4.50 | 4.15 | 4.38 | -0.04 | -0.06 | -0.02 | 1.443 | 1.504 | 137.23 | 30.0 |
| 9.1 | -0.20 | -0.58 | 0.08 | 0.12 | 0.14 | -0.06 | 4.62 | 4.20 | 4.49 | 0.00 | -0.06 | -0.12 | 1.451 | 1.529 | 141.05 | 30.6 |
| 9.2 | -0.46 | -0.74 | -0.13 | 0.08 | 0.19 | 0.05 | 4.63 | 4.09 | 4.39 | 0.02 | 0.03 | -0.11 | 1.405 | 1.555 | 145.00 | 31.6 |
| 9.3 | -0.70 | -0.78 | -0.11 | 0.09 | 0.11 | 0.06 | 4.39 | 3.98 | 4.21 | 0.03 | 0.15 | -0.02 | 1.359 | 1.542 | 145.34 | 31.7 |
| 9.4 | -0.70 | -0.91 | -0.02 | 0.04 | 0.00 | -0.02 | 4.10 | 3.94 | 4.24 | 0.08 | 0.15 | -0.04 | 1.339 | 1.528 | 145.61 | 31.6 |
| 9.5 | -0.62 | -1.04 | -0.20 | -0.02 | -0.09 | 0.04 | 4.00 | 3.72 | 4.38 | 0.02 | 0.08 | -0.08 | 1.316 | 1.533 | 147.57 | 32.0 |
| 9.6 | -0.61 | -1.03 | -0.47 | 0.03 | -0.06 | 0.05 | 3.98 | 3.56 | 4.25 | -0.03 | -0.06 | -0.02 | 1.282 | 1.532 | 149.10 | 32.3 |
| 9.7 | -0.73 | -1.10 | -0.56 | 0.08 | 0.06 | -0.01 | 4.00 | 3.41 | 4.02 | 0.01 | -0.05 | -0.03 | 1.244 | 1.531 | 150.55 | 32.8 |
| 9.8 | -0.97 | -1.04 | -0.60 | 0.04 | 0.07 | -0.02 | 3.82 | 3.14 | 3.90 | 0.05 | 0.03 | -0.06 | 1.194 | 1.515 | 150.46 | 33.0 |
| 9.9 | -0.95 | -0.83 | -0.65 | 0.01 | 0.05 | 0.01 | 3.47 | 3.09 | 3.73 | 0.05 | 0.06 | -0.11 | 1.164 | 1.472 | 147.71 | 32.1 |
| 10.0 | -0.78 | -0.82 | -0.58 | -0.01 | 0.01 | 0.08 | 3.37 | 3.16 | 3.59 | 0.02 | 0.08 | -0.10 | 1.167 | 1.445 | 146.43 | 31.2 |
| 10.1 | -0.77 | -0.90 | -0.59 | 0.01 | -0.03 | 0.09 | 3.35 | 3.17 | 3.63 | -0.02 | 0.06 | -0.03 | 1.165 | 1.452 | 148.68 | 31.5 |
| 10.2 | -0.77 | -1.03 | -0.75 | 0.04 | -0.03 | 0.05 | 3.28 | 3.07 | 3.53 | 0.01 | 0.04 | -0.02 | 1.130 | 1.458 | 150.68 | 32.2 |
| 10.3 | -0.79 | -1.05 | -0.76 | 0.01 | -0.05 | 0.05 | 3.25 | 2.88 | 3.30 | 0.03 | 0.02 | -0.05 | 1.094 | 1.436 | 149.96 | 32.3 |
| 10.4 | -0.83 | -0.98 | -0.67 | -0.01 | -0.04 | 0.08 | 3.15 | 2.76 | 3.21 | 0.01 | -0.02 | -0.05 | 1.078 | 1.409 | 148.48 | 31.7 |
| 10.5 | -0.80 | -0.91 | -0.63 | 0.00 | 0.01 | 0.10 | 3.08 | 2.69 | 3.18 | -0.02 | -0.04 | -0.02 | 1.073 | 1.390 | 147.89 | 31.2 |
| 10.6 | -0.83 | -0.86 | -0.65 | 0.04 | 0.04 | 0.08 | 3.05 | 2.71 | 3.20 | -0.02 | 0.03 | 0.00 | 1.074 | 1.391 | 149.40 | 31.2 |
| 10.7 | -0.87 | -0.92 | -0.77 | 0.05 | -0.03 | 0.10 | 2.97 | 2.71 | 3.12 | 0.02 | 0.03 | 0.01 | 1.050 | 1.398 | 151.62 | 31.9 |
| 10.8 | -0.89 | -0.98 | -0.77 | 0.02 | 0.00 | 0.09 | 2.91 | 2.63 | 2.97 | 0.03 | -0.04 | 0.05 | 1.022 | 1.388 | 151.95 | 32.1 |
| 10.9 | -0.95 | -0.98 | -0.72 | 0.02 | 0.05 | 0.04 | 2.82 | 2.51 | 2.91 | 0.00 | 0.02 | 0.07 | 1.000 | 1.373 | 151.66 | 32.2 |
| 11.0 | -0.96 | -0.92 | -0.73 | 0.05 | 0.00 | 0.01 | 2.69 | 2.47 | 2.90 | 0.03 | 0.07 | 0.04 | 0.989 | 1.359 | 151.49 | 31.9 |
| 11.1 | -0.92 | -0.94 | -0.77 | 0.01 | -0.05 | 0.01 | 2.62 | 2.47 | 2.84 | 0.07 | 0.05 | 0.01 | 0.976 | 1.354 | 152.28 | 32.0 |
| 11.2 | -0.93 | -1.01 | -0.77 | -0.04 | -0.05 | 0.05 | 2.56 | 2.41 | 2.80 | 0.04 | 0.00 | 0.01 | 0.959 | 1.350 | 153.27 | 32.3 |
| 11.3 | -0.92 | -1.02 | -0.83 | -0.01 | -0.04 | 0.04 | 2.50 | 2.31 | 2.77 | -0.02 | -0.02 | 0.05 | 0.940 | 1.343 | 153.81 | 32.6 |
| 11.4 | -0.95 | -1.00 | -0.87 | 0.04 | 0.00 | 0.02 | 2.46 | 2.27 | 2.72 | 0.01 | -0.03 | 0.01 | 0.927 | 1.341 | 154.90 | 32.8 |
| 11.5 | -1.00 | -1.05 | -0.96 | 0.00 | 0.01 | 0.06 | 2.35 | 2.22 | 2.67 | 0.06 | 0.01 | 0.05 | 0.897 | 1.344 | 156.67 | 33.8 |
| 12.0 | -0.92 | -1.04 | -0.99 | 0.03 | -0.01 | -0.03 | 1.89 | 1.83 | 2.15 | -0.03 | 0.01 | -0.02 | 0.777 | 1.260 | 153.26 | 34.6 |
| 12.5 | -0.78 | -0.98 | -0.86 | 0.04 | 0.03 | 0.01 | 1.71 | 1.48 | 1.79 | 0.01 | -0.03 | -0.02 | 0.708 | 1.173 | 148.57 | 34.2 |
| 13.0 | -0.69 | -0.79 | -0.77 | -0.02 | -0.05 | 0.01 | 1.52 | 1.24 | 1.50 | 0.04 | 0.00 | -0.05 | 0.654 | 1.085 | 142.94 | 33.3 |
| 13.5 | -0.71 | -0.69 | -0.75 | 0.00 | 0.00 | 0.00 | 1.28 | 1.05 | 1.31 | -0.01 | -0.01 | 0.03 | 0.588 | 1.030 | 141.00 | 34.5 |
| 14.0 | -0.60 | -0.48 | -0.58 | 0.00 | 0.00 | 0.00 | 1.03 | 0.96 | 1.11 | 0.00 | -0.02 | 0.01 | 0.555 | 0.928 | 131.75 | 32.3 |
| 14.5 | -0.42 | -0.36 | -0.44 | 0.02 | -0.01 | -0.01 | 0.94 | 0.81 | 0.93 | 0.01 | 0.00 | -0.03 | 0.537 | 0.835 | 122.70 | 29.8 |
| 15.0 | -0.26 | -0.18 | -0.36 | 0.00 | 0.01 | 0.00 | 0.81 | 0.92 | 0.84 | 0.00 | 0.00 | 0.02 | 0.562 | 0.762 | 115.83 | 25.7 |
| 15.5 | -0.25 | -0.20 | -0.25 | -0.02 | 0.00 | 0.02 | 0.75 | 0.66 | 0.78 | -0.01 | 0.00 | -0.01 | 0.517 | 0.708 | 111.20 | 26.2 |
| 16.0 | -0.13 | -0.11 | -0.19 | 0.00 | 0.01 | -0.01 | 0.68 | 0.73 | 0.71 | 0.00 | -0.01 | 0.01 | 0.538 | 0.656 | 106.41 | 23.1 |
| 16.5 | -0.08 | -0.13 | -0.09 | 0.00 | 0.01 | 0.00 | 0.65 | 0.59 | 0.65 | 0.01 | 0.00 | 0.00 | 0.516 | 0.607 | 101.59 | 22.7 |
| 17.0 | -0.04 | -0.05 | -0.07 | 0.00 | 0.00 | 0.01 | 0.59 | 0.52 | 0.57 | 0.00 | -0.01 | 0.00 | 0.503 | 0.555 | 95.68 | 21.7 |
| 17.5 | 0.02 | 0.01 | -0.01 | 0.00 | 0.00 | 0.01 | 0.51 | 0.49 | 0.52 | 0.00 | -0.01 | 0.01 | 0.507 | 0.500 | 88.73 | 19.6 |
| 18.0 | 0.07 | 0.07 | 0.06 | 0.00 | 0.00 | -0.01 | 0.49 | 0.44 | 0.47 | 0.00 | 0.00 | 0.00 | 0.519 | 0.448 | 81.74 | 17.2 |
| 18.5 | 0.11 | 0.11 | 0.12 | 0.00 | 0.01 | 0.00 | 0.44 | 0.40 | 0.43 | 0.01 | 0.00 | -0.01 | 0.525 | 0.403 | 75.63 | 15.6 |
| 19.0 | 0.17 | 0.18 | 0.17 | 0.01 | 0.00 | 0.01 | 0.37 | 0.35 | 0.37 | 0.00 | 0.00 | 0.00 | 0.535 | 0.338 | 65.18 | 13.4 |
| 19.5 | 0.24 | 0.25 | 0.24 | 0.00 | 0.00 | 0.00 | 0.35 | 0.32 | 0.33 | 0.00 | 0.00 | 0.00 | 0.570 | 0.294 | 58.14 | 10.6 |
| 20.0 | 0.30 | 0.30 | 0.29 | 0.00 | 0.00 | 0.00 | 0.33 | 0.30 | 0.32 | 0.01 | 0.01 | 0.00 | 0.603 | 0.262 | 53.11 | 8.6 |
| 20.5 | 0.34 | 0.36 | 0.36 | 0.00 | 0.00 | 0.00 | 0.30 | 0.28 | 0.29 | 0.00 | 0.00 | 0.00 | 0.638 | 0.227 | 47.07 | 6.7 |
| 21.0 | 0.43 | 0.42 | 0.43 | 0.00 | 0.00 | -0.01 | 0.28 | 0.29 | 0.29 | 0.00 | 0.00 | 0.01 | 0.684 | 0.208 | 44.29 | 5.0 |
| 21.5 | 0.52 | 0.49 | 0.51 | 0.00 | 0.00 | 0.00 | 0.31 | 0.29 | 0.31 | 0.01 | 0.01 | 0.00 | 0.743 | 0.205 | 44.65 | 3.5 |
| 22.0 | 0.36 | 0.52 | 0.42 | 0.00 | 0.00 | -0.01 | 0.42 | 0.36 | 0.43 | -0.01 | 0.00 | 0.01 | 0.716 | 0.283 | 63.05 | 5.4 |
| 22.5 | 0.58 | 0.73 | 0.70 | 0.00 | 0.00 | -0.02 | 0.26 | 0.35 | 0.37 | 0.00 | 0.00 | 0.00 | 0.839 | 0.195 | 44.37 | 2.0 |
| 23.0 | 0.56 | 0.70 | 0.53 | 0.01 | 0.00 | -0.09 | 0.57 | 0.77 | 0.62 | 0.01 | 0.00 | -0.07 | 0.861 | 0.379 | 88.43 | 4.7 |

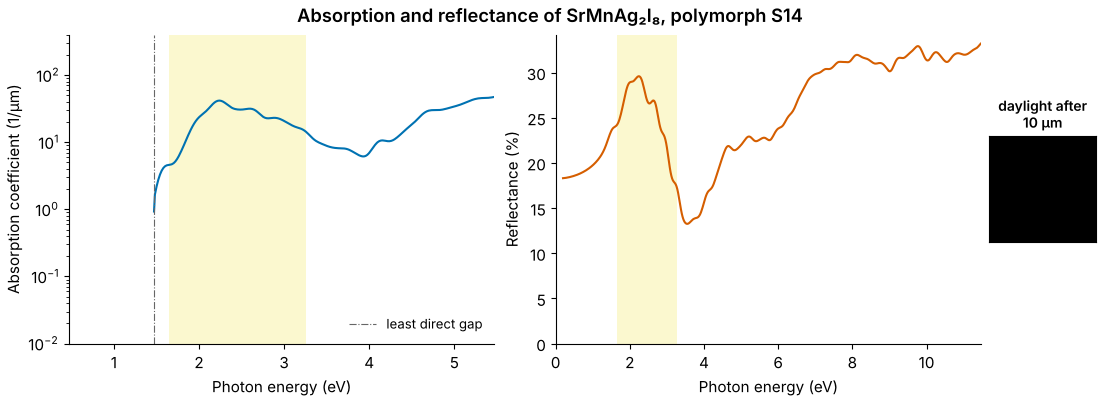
The absorption coefficient of the mean permittivity (left), and the reflectance face on as a mean over polarisations, smoothed by 0.05 eV (middle), moved up by 0.52 eV to HSE06's gap. Yellow marks the visible range. The square is the colour of daylight after 10 µm of the crystal, with no loss to reflection.

Daylight that has passed 10 µm of the crystal has the CIELAB coordinates L* 0, a* 0, b* 0, which is black. With no shift it has L* 0, a* 0, b* 0, which is black. Daylight and the eye are the CIE's standards, D65 and the observer of 1931.

These are the most prominent peaks of the mean ε₂ between bands below 11 eV, after smoothing by 0.1 eV. The shares are those of the transitions within 0.25 eV of each, by the shells on which they start and end.

| Energy (eV) | ε₂ | Largest shares |
| --- | --- | --- |
| 2.16 | 8.90 | I p → I p 64% and Ag d → I p 18% |
| 6.96 | 6.71 | I p → Sr d 29%, I p → I p 11% and I p → I d 11% |

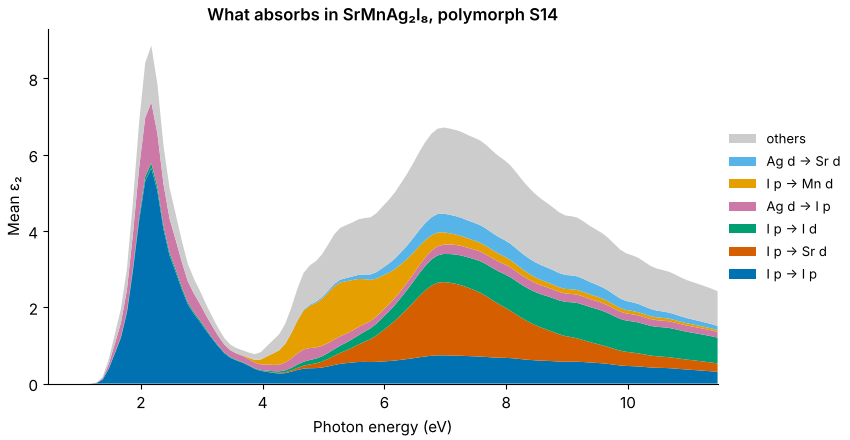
The mean ε₂, moved up by 0.52 eV to HSE06's gap, smoothed by 0.1 eV and split by the shells on which its transitions start and end. The shares are those at the coarser mesh's points, by the states' weights in the atoms' spheres.

#### Energy loss and films

A fast electron loses energy in proportion to −Im(1/ε), which peaks at a plasmon, where ε₁ passes through zero. A peak at which ε₁ stays far from zero comes from transitions between bands, and the main plasmon can lie above the range shown. Local fields, which are left out, move such peaks, and transitions above 30 eV count here only by their static part.

A free-standing film of thickness d passes the share |(1 − r²) e^(iδ) / (1 − r² e^(2iδ))|² of the light, with r = (√ε − 1)/(√ε + 1) and δ = 2π √ε d/λ. The table gives it in %, for the mean permittivity.

| Wavelength (nm) | 50 nm | 200 nm | 1000 nm |
| --- | --- | --- | --- |
| 193 | 1.7 | 0.0 | 0.0 |
| 248 | 12.8 | 0.1 | 0.0 |
| 355 | 46.9 | 13.8 | 0.0 |
| 405 | 32.2 | 2.1 | 0.0 |
| 486 | 15.7 | 0.2 | 0.0 |
| 589 | 9.7 | 0.1 | 0.0 |
| 656 | 17.8 | 2.8 | 0.0 |
| 1064 | 56.9 | 98.1 | 70.0 |
| 1550 | 75.4 | 52.4 | 47.0 |
| 2500 | 89.2 | 47.3 | 95.6 |

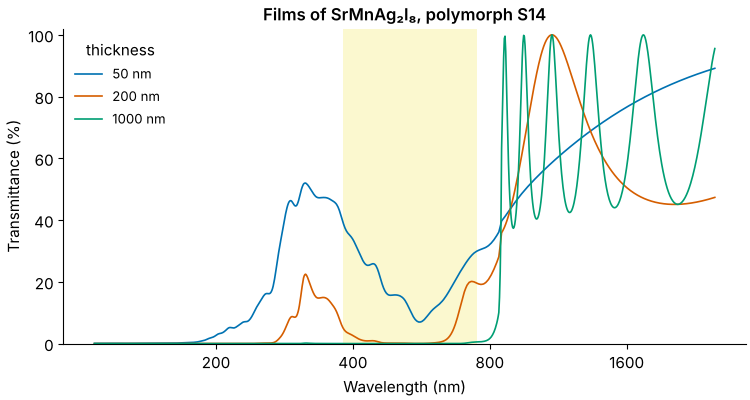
The transmittance of free-standing films of fine grains, with their interference fringes, moved up by 0.52 eV to HSE06's gap. Yellow marks the visible range.

#### Refractive index

Under the gap the principal indices are the roots of the tensor's eigenvalues, and the birefringence is the greatest less the least. The lattice's part, which lowers the index in the infrared, is left out.

| Wavelength (nm) | Least | Middle | Greatest | Mean | Birefringence |
| --- | --- | --- | --- | --- | --- |
| 1064 | 2.159 | 2.381 | 3.534 | 2.691 | 1.375 |
| 1550 | 2.132 | 2.322 | 3.288 | 2.581 | 1.156 |
| 2500 | 2.120 | 2.297 | 3.190 | 2.536 | 1.070 |
| 5000 | 2.116 | 2.286 | 3.150 | 2.517 | 1.035 |

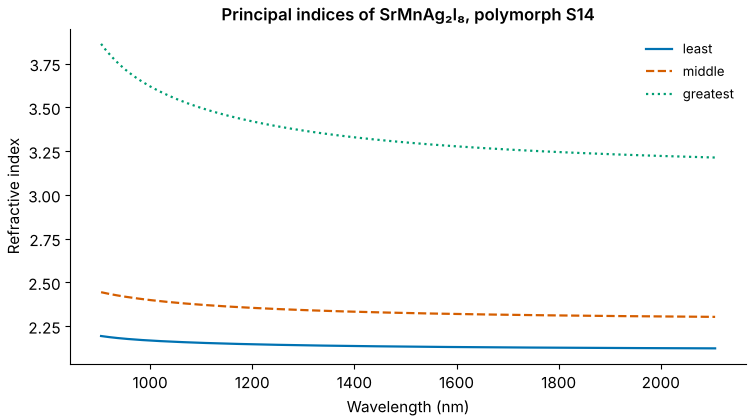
The three principal refractive indices where the crystal doesn't absorb by direct transitions, moved up by 0.52 eV to HSE06's gap. The lattice's part is left out.

Up to 1.10 eV the mean permittivity fits Sellmeier's form n² = 4.2658 + 2.2432 λ²/(λ² − 0.36981), with λ in µm, and misses by 6.4e-04 as a root mean square. From it come the group index, n − λ dn/dλ, and the dispersion of the group velocity, λ³/(2πc²) d²n/dλ². The lattice's part, which turns the dispersion negative in the infrared, is left out.

| Wavelength (nm) | Index | Group index | Dispersion (fs²/mm) |
| --- | --- | --- | --- |
| 1550 | 2.630 | 2.813 | 1841 |
| 2500 | 2.579 | 2.637 | 831 |

#### As a solar absorber

A film of thickness d with a mirror behind it absorbs the share 1 − exp(−2αd) of each energy in the standard spectrum AM1.5G (ASTM G173, 1000 W/m²), which gives its short-circuit current J. Its dark current is taken as the emission of a perfect absorber with its gap of 1.4715 eV, without spin–orbit coupling, at 300 K: J₀ = 2πq (kT)³ (x² + 2x + 2) exp(−x)/(h³c²) = 1.75e-19 mA/cm², with q the electron's charge and x the gap over kT. So a weak edge lowers the current, and isn't allowed to raise the open-circuit voltage, V = kT ln(J/J₀ + 1)/q. The efficiency is the greatest power on the diode's curve, J × V × the fill factor, over the sunlight's. All the sunlight above the gap would give 30.0 mA/cm² and 32.4%, which is Shockley and Queisser's limit. Defects, reflection and transport are left out.

| Thickness (nm) | J (mA/cm²) | Share of the light above the gap (%) | V (V) | Fill factor | Efficiency (%) |
| --- | --- | --- | --- | --- | --- |
| 50 | 20.76 | 69 | 1.195 | 0.897 | 22.3 |
| 100 | 24.84 | 83 | 1.200 | 0.898 | 26.7 |
| 200 | 27.74 | 92 | 1.202 | 0.898 | 29.9 |
| 500 | 29.62 | 99 | 1.204 | 0.898 | 32.0 |
| 1000 | 29.94 | 100 | 1.204 | 0.898 | 32.4 |
| 2000 | 29.99 | 100 | 1.204 | 0.898 | 32.4 |
| 5000 | 29.99 | 100 | 1.204 | 0.898 | 32.4 |

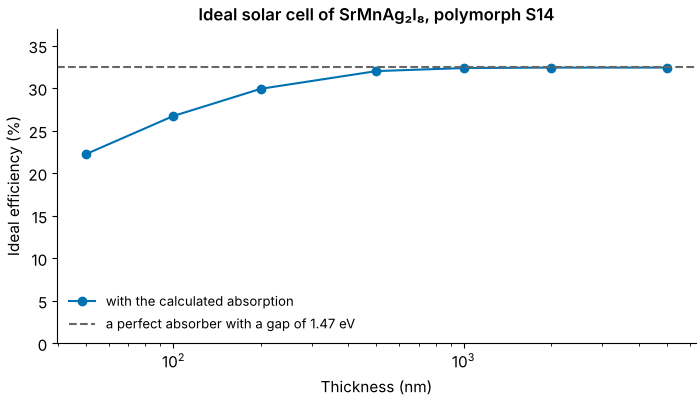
An ideal solar cell's efficiency against the film's thickness, with two passes of the light and a perfect absorber's dark current.

#### Error bars

Each value was found again from the coarser mesh's spectrum, and with the gap raised by its own error bar. Its error bar is the root of the sum of the two changes' squares. That covers the sampling of the Brillouin zone alone, and not along a₂ and a₃, where both meshes have the same count. The last column has each value with r²SCAN+rVV10+U's own gap, and so shows how much it hangs on the functional. Neither covers excitons, local fields or the lattice's motion.

|  | Finer mesh | Coarser mesh | Gap raised by its error bar | ± | With no shift |
| --- | --- | --- | --- | --- | --- |
| Mean electronic permittivity after the shift | 6.508 | 6.497 | 6.501 | 0.013 | 7.465 |
| Least principal permittivity | 4.469 | 4.469 | 4.466 | 0.002 | 4.780 |
| Greatest principal permittivity | 9.844 | 9.847 | 9.830 | 0.014 | 11.871 |
| Mean index at 1064 nm | 2.6912 | 2.6859 | 2.6886 | 0.0059 | – |
| Birefringence at 1064 nm without local fields | 1.3752 | 1.3721 | 1.3705 | 0.0056 | – |
| Energy at which absorption first reaches 1 per µm (eV) | 1.472 | 1.480 | 1.476 | 0.008 | 0.959 |
| Absorption 0.5 eV above the least direct gap (1/µm) | 21.41 | 21.53 | 21.45 | 0.13 | 15.54 |
| Absorption 1 eV above the least direct gap (1/µm) | 30.63 | 30.04 | 30.70 | 0.59 | 23.54 |
| Ideal solar efficiency of a 500 nm film (%) | 32.01 | 31.77 | 31.98 | 0.24 | 30.18 |
| Ideal solar efficiency of a 2 µm film (%) | 32.42 | 32.40 | 32.38 | 0.05 | 31.05 |
| Solar limit of a perfect absorber with the same gap (%) | 32.45 | 32.45 | 32.38 | 0.07 | 31.08 |
| Reflectance at 589 nm (%) | 28.97 | 29.46 | 28.95 | 0.50 | 26.97 |

The error bar of HSE06's gaps is the 0.0046 eV between its two meshes, and covers the mesh alone.

#### Limits

The shift rests on HSE06. Another hybrid can give another gap, which the error bars don't cover.

Local fields differ between the axes, so they can change the birefringence by far more than its error bar here. A self-consistent response to a field includes them, and this spectrum doesn't.

Gaussians at a few k-points give the absorption just above the edge as separate bumps, and what they spill under the least direct gap is cut from ε₂ but kept in ε₁. So the onset and any thin film's efficiency are rough.

Transitions within an open shell (d–d or f–f), which are weak but can set a crystal's colour, aren't described by independent electrons. Nor are the multiplets and the pull of a hole left in such a shell, so an edge that starts on one is rough.



Further known sources of error: the limited number of empty bands.

## Carrier masses of SrMnAg2I8 (S14)

The bands are VASP's, in r²SCAN, with a Hubbard U where the polymorph has one.

The values are those of state S14, which stands for the polymorph.

### The bands

The cell, in Å, is the one relaxed in r²SCAN+rVV10, with 48 atoms. Tensors below are in its Cartesian frame, directions in square brackets are the nearest short multiples of its vectors, within 8°, and k-points are fractions of its reciprocal vectors.

```
    4.4294     0.0019     0.0008
    0.0498    17.5502     0.0085
    0.2152     3.3877    22.1978
```

The density was found in r²SCAN+U without spin–orbit coupling, in VASP, with plane waves to 500 eV on a 6×2×2 mesh. rVV10, which serves the forces, is left out. U − J is 1.8 eV on Mn d, as fixed by matching HSE06's moment in this compound. The moments were started opposed, as in the lowest of the calculated orders, and the cell ended with 0.0 μB. That state is kept at every temperature.

VASP printed these iterations, with the energy, its change and the residuals:

```
       N       E                     dE             d eps       ncg     rms          rms(c)
DAV:   1     0.563136875183E+04    0.56314E+04   -0.21325E+05 21180   0.151E+03
DAV:   2    -0.627527190744E+02   -0.56941E+04   -0.54394E+04 27690   0.764E+02
DAV:   3    -0.110249045011E+04   -0.10397E+04   -0.98543E+03 36420   0.367E+02
DAV:   4    -0.125149107810E+04   -0.14900E+03   -0.13833E+03 34320   0.102E+02
DAV:   5    -0.128042764412E+04   -0.28937E+02   -0.27072E+02 36330   0.499E+01
DAV:   6    -0.128756252606E+04   -0.71349E+01   -0.68283E+01 34320   0.183E+01    0.525E+01
DAV:   7    -0.111947512925E+04    0.16809E+03   -0.26652E+02 31995   0.938E+01    0.248E+01
DAV:   8    -0.112111297645E+04   -0.16378E+01   -0.23452E+01 35700   0.229E+01    0.177E+01
DAV:   9    -0.112022887166E+04    0.88410E+00   -0.78809E+00 33120   0.129E+01    0.128E+01
DAV:  10    -0.111957570431E+04    0.65317E+00   -0.53833E+00 32940   0.973E+00    0.573E+00
DAV:  11    -0.111980869761E+04   -0.23299E+00   -0.12952E+00 33510   0.535E+00    0.578E+00
DAV:  12    -0.111980851803E+04    0.17959E-03   -0.94424E-02 35610   0.115E+00    0.572E+00
DAV:  13    -0.111981310703E+04   -0.45890E-02   -0.18431E-02 28980   0.101E+00    0.620E+00
DAV:  14    -0.111984867214E+04   -0.35565E-01   -0.35796E-01 28620   0.483E+00    0.779E+00
DAV:  15    -0.111979629911E+04    0.52373E-01   -0.11516E-01 31155   0.311E+00    0.362E+00
DAV:  16    -0.111992792957E+04   -0.13163E+00   -0.83603E-01 31425   0.278E+00    0.108E+01
DAV:  17    -0.111988584041E+04    0.42089E-01   -0.86890E-02 34290   0.135E+00    0.101E+01
DAV:  18    -0.111988426323E+04    0.15772E-02   -0.13804E-02 32805   0.353E-01    0.102E+01
DAV:  19    -0.111985894632E+04    0.25317E-01   -0.57795E-03 33555   0.419E-01    0.921E+00
DAV:  20    -0.111976739498E+04    0.91551E-01   -0.16429E-01 32070   0.227E+00    0.350E+00
DAV:  21    -0.111976666713E+04    0.72785E-03   -0.14776E-01 35025   0.125E+00    0.680E-01
DAV:  22    -0.111976800433E+04   -0.13372E-02   -0.12782E-02 31290   0.474E-01    0.632E-01
DAV:  23    -0.111976754917E+04    0.45516E-03   -0.21987E-03 28200   0.218E-01    0.601E-01
DAV:  24    -0.111976670155E+04    0.84762E-03   -0.85258E-04 23535   0.234E-01    0.532E-01
DAV:  25    -0.111976732544E+04   -0.62389E-03   -0.52479E-03 32295   0.338E-01    0.136E+00
DAV:  26    -0.111976654254E+04    0.78290E-03   -0.27557E-03 30765   0.329E-01    0.707E-01
DAV:  27    -0.111976660655E+04   -0.64013E-04   -0.17676E-03 26925   0.122E-01    0.456E-01
DAV:  28    -0.111976661792E+04   -0.11362E-04   -0.83287E-05 13455   0.847E-02    0.412E-01
DAV:  29    -0.111976656667E+04    0.51250E-04   -0.23554E-04 14835   0.185E-01    0.241E-01
DAV:  30    -0.111976657774E+04   -0.11076E-04   -0.79470E-04 23250   0.132E-01    0.114E-01
DAV:  31    -0.111976655482E+04    0.22921E-04   -0.63402E-05 12000   0.755E-02    0.104E-01
DAV:  32    -0.111976654990E+04    0.49239E-05   -0.51221E-05 12045   0.773E-02
   1 F= -.11197665E+04 E0= -.11197665E+04  d E =-.197498E-45  mag=    -0.0000
```

Transport needs the bands' slopes within a few kT of each edge, which a uniform mesh smooths over where a valley is narrow. So the levels were found on an 8×2×2 mesh, and its spacing was then halved at some of the places where a band bends sharply near an edge, the sharpest first. That gave 33 distinct k-points, 20 of them on the uniform mesh. 80 valence and 8 conduction levels come within 1.2 eV of the edges, and BoltzTraP2 fitted each by a Fourier series that reaches 82 Å in real space. The density, the levels and the fit took 17941 s on 60 CPUs (Intel Xeon).

These are the levels in eV that VASP returned at those k-points, beginning with the nearest to either edge. V1 is the highest valence level and C1 the lowest conduction level.

| k | V3 | V2 | V1 | C1 | C2 | C3 |
| --- | --- | --- | --- | --- | --- | --- |
| (0, 0, 0) | 2.6878 | 2.7349 | 2.7565 | 3.7132 | 3.7137 | 3.7427 |
| (0, 0, 0.25) | 2.6874 | 2.7374 | 2.7556 | 3.7153 | 3.7156 | 3.7414 |
| (0, 0, 0.5) | 2.6877 | 2.7399 | 2.7552 | 3.7177 | 3.7177 | 3.7398 |
| (0.25, 0.5, 0.5) | 2.6136 | 2.7332 | 2.7693 | 4.0099 | 4.0103 | 4.1238 |
| (0.25, 0.5, 0) | 2.6123 | 2.7334 | 2.7681 | 4.0099 | 4.0103 | 4.1238 |
| (0.062, 0, 0) | 2.6817 | 2.7209 | 2.7492 | 3.7251 | 3.7256 | 3.7536 |
| (0.062, 0, 0.25) | 2.6807 | 2.7233 | 2.7473 | 3.7273 | 3.7277 | 3.7524 |
| (0.062, 0, −0.25) | 2.6843 | 2.7227 | 2.7497 | 3.7276 | 3.7277 | 3.7520 |
| (0.062, 0, 0.5) | 2.6833 | 2.7252 | 2.7483 | 3.7300 | 3.7300 | 3.7505 |
| (0.375, 0.5, 0.5) | 2.5647 | 2.7024 | 2.7328 | 3.9790 | 3.9794 | 4.0754 |
| (0.375, 0.5, 0) | 2.5614 | 2.7033 | 2.7325 | 3.9790 | 3.9794 | 4.0755 |
| (0.125, 0, 0.5) | 2.6748 | 2.6895 | 2.7299 | 3.7707 | 3.7709 | 3.7868 |
| (0.125, 0, 0) | 2.6714 | 2.6872 | 2.7289 | 3.7666 | 3.7668 | 3.7895 |
| (0.062, 0.25, 0) | 2.6557 | 2.6956 | 2.7224 | 3.8572 | 3.8572 | 3.8857 |
| (0.062, 0.25, −0.25) | 2.6535 | 2.6967 | 2.7203 | 3.8547 | 3.8548 | 3.8881 |
| (0.062, 0.25, 0.25) | 2.6552 | 2.6930 | 2.7167 | 3.8604 | 3.8604 | 3.8837 |
| (0, 0.25, −0.25) | 2.6476 | 2.6868 | 2.7154 | 3.8538 | 3.8541 | 3.8847 |
| (0, 0.25, 0) | 2.6578 | 2.6829 | 2.7150 | 3.8584 | 3.8589 | 3.8802 |
| (0.062, 0.25, 0.5) | 2.6503 | 2.6951 | 2.7150 | 3.8575 | 3.8576 | 3.8866 |
| (0, 0.25, 0.5) | 2.6476 | 2.6881 | 2.7089 | 3.8570 | 3.8570 | 3.8832 |
| (0, 0.25, 0.25) | 2.6547 | 2.6844 | 2.7075 | 3.8629 | 3.8630 | 3.8776 |
| (0.125, 0.5, 0) | 2.6335 | 2.6674 | 2.6838 | 4.0208 | 4.0209 | 4.1653 |
| (0.25, 0, 0) | 2.6180 | 2.6404 | 2.6805 | 3.8733 | 3.8738 | 3.8823 |
| (0.25, 0, 0.5) | 2.6167 | 2.6478 | 2.6798 | 3.8732 | 3.8737 | 3.8823 |
| (0, 0.5, 0) | 2.6296 | 2.6528 | 2.6746 | 4.0209 | 4.0212 | 4.1761 |
| (0.5, 0, 0) | 2.6192 | 2.6462 | 2.6654 | 3.8293 | 3.8303 | 3.9984 |
| (0, 0.5, 0.5) | 2.6261 | 2.6407 | 2.6651 | 4.0204 | 4.0208 | 4.1757 |
| (0.5, 0, 0.5) | 2.6174 | 2.6450 | 2.6647 | 3.8295 | 3.8304 | 3.9983 |
| (0.125, 0.5, 0.5) | 2.6342 | 2.6571 | 2.6639 | 4.0206 | 4.0208 | 4.1651 |
| (0.375, 0, 0.5) | 2.6161 | 2.6549 | 2.6617 | 3.8638 | 3.8640 | 3.9266 |
| (0.375, 0, 0) | 2.6146 | 2.6513 | 2.6593 | 3.8638 | 3.8640 | 3.9267 |
| (0.5, 0.5, 0.5) | 2.5814 | 2.6018 | 2.6193 | 3.9627 | 3.9631 | 4.0617 |
| (0.5, 0.5, 0) | 2.5859 | 2.6019 | 2.6175 | 3.9626 | 3.9629 | 4.0616 |

BoltzTraP2 returned 2.7798 eV for the valence band's top and 3.7132 eV for the conduction band's bottom. Their difference is a gap of 0.933 eV, against 0.838 eV in the run that relaxed the cell, which had rVV10 and other settings, and no Hubbard term. The gap is left as it is, with no hybrid's correction.

A series can swing between its points, so 32 further k-points beside the edges were calculated and kept out of the fit:

| k | V1 calculated | V1 fitted | C1 calculated | C1 fitted |
| --- | --- | --- | --- | --- |
| (0.009, −0.015, 0.021) | 2.7561 | 2.7560 | 3.7140 | 3.7141 |
| (0.006, 0.079, −0.056) | 2.7521 | 2.7524 | 3.7290 | 3.7292 |
| (−0.024, 0.048, 0.141) | 2.7525 | 2.7515 | 3.7235 | 3.7239 |
| (−0.044, 0.205, −0.113) | 2.7231 | 2.7201 | 3.8222 | 3.8245 |
| (0.009, −0.015, −0.479) | 2.7548 | 2.7547 | 3.7185 | 3.7186 |
| (0.006, 0.079, 0.444) | 2.7496 | 2.7493 | 3.7345 | 3.7334 |
| (−0.024, 0.048, −0.359) | 2.7517 | 2.7513 | 3.7236 | 3.7250 |
| (−0.044, 0.205, 0.387) | 2.7165 | 2.7138 | 3.8280 | 3.8286 |
| (0.134, −0.015, 0.021) | 2.7234 | 2.7243 | 3.7757 | 3.7768 |
| (0.131, 0.079, −0.056) | 2.7352 | 2.7271 | 3.7825 | 3.7858 |
| (0.101, 0.048, 0.141) | 2.7397 | 2.7381 | 3.7526 | 3.7520 |
| (0.081, 0.205, −0.113) | 2.7336 | 2.7302 | 3.8217 | 3.8235 |
| (0.134, −0.015, −0.479) | 2.7256 | 2.7254 | 3.7794 | 3.7806 |
| (0.131, 0.079, 0.444) | 2.7339 | 2.7260 | 3.7877 | 3.7890 |
| (0.101, 0.048, −0.359) | 2.7416 | 2.7399 | 3.7551 | 3.7544 |
| (0.081, 0.205, 0.387) | 2.7280 | 2.7233 | 3.8275 | 3.8271 |
| (0.259, 0.486, 0.021) | 2.7714 | 2.7725 | 4.0056 | 4.0076 |
| (0.256, −0.421, −0.056) | 2.7642 | 2.7626 | 4.0094 | 4.0010 |
| (0.226, −0.452, 0.141) | 2.7525 | 2.7458 | 4.0166 | 4.0106 |
| (0.206, −0.295, −0.113) | 2.7144 | 2.7036 | 3.9672 | 3.9588 |
| (0.259, 0.486, −0.479) | 2.7728 | 2.7739 | 4.0057 | 4.0076 |
| (0.256, −0.421, 0.444) | 2.7654 | 2.7643 | 4.0095 | 4.0010 |
| (0.226, −0.452, −0.359) | 2.7524 | 2.7455 | 4.0166 | 4.0105 |
| (0.206, −0.295, 0.387) | 2.7147 | 2.7018 | 3.9669 | 3.9592 |
| (0.384, 0.486, −0.479) | 2.7245 | 2.7223 | 3.9753 | 3.9764 |
| (0.381, −0.421, 0.444) | 2.7241 | 2.7208 | 3.9777 | 3.9702 |
| (0.351, −0.452, −0.359) | 2.7502 | 2.7523 | 3.9877 | 3.9818 |
| (0.331, −0.295, 0.387) | 2.7357 | 2.7291 | 3.9631 | 3.9495 |
| (−0.491, −0.015, 0.021) | 2.6650 | 2.6650 | 3.8298 | 3.8300 |
| (−0.494, 0.079, −0.056) | 2.6632 | 2.6621 | 3.8381 | 3.8379 |
| (0.476, 0.048, 0.141) | 2.6619 | 2.6624 | 3.8333 | 3.8357 |
| (0.456, 0.205, −0.113) | 2.6473 | 2.6517 | 3.8769 | 3.8827 |

Over all the bands, weighted by how near each level is to its edge, the root mean square miss is 6.6 meV. The series overshoots the calculated edges by 11 meV at most.

### Valleys and band edges

A valley is a minimum of a band's distance from the gap. Minima with a barrier of under 15 meV between them count as one valley, which is placed at a point of symmetry if it holds one, and its depth is that of its lowest point. These lie within 0.3 eV of their edge. Copies are those that symmetry makes, less any that are joined in that way, and more copies or bands hold more carriers at the same energy. Each band here holds one electron to a cell, since the two spins are counted apart.

| Carriers | k | Depth (eV) | Copies | Bands |
| --- | --- | --- | --- | --- |
| holes | (0.286, 0.5, 0.5) | 0.000 | 2 | 1 |
| holes | (0, 0, 0) | 0.024 | 1 | 1 |
| holes | (0, 0, 0.5) | 0.040 | 1 | 1 |
| holes | (0.274, 0.5, 0.5) | 0.043 | 2 | 1 |
| holes | (0, 0, 0) | 0.092 | 1 | 1 |
| holes | (0, 0, 0.5) | 0.099 | 1 | 1 |
| holes | (0.083, 0, 0.042) | 0.117 | 2 | 1 |
| holes | (0, 0, 0) | 0.127 | 1 | 1 |
| holes | (0.5, 0, 0) | 0.161 | 1 | 1 |
| holes | (0, 0, 0) | 0.182 | 1 | 2 |
| electrons | (0, 0, 0) | 0.000 | 1 | 2 |
| electrons | (0, 0, 0.5) | 0.027 | 1 | 2 |
| electrons | (0.5, 0, 0) | 0.117 | 1 | 2 |

The highest valence band is 0.17 eV wide among the calculated points, and the lowest conduction band 0.31 eV.

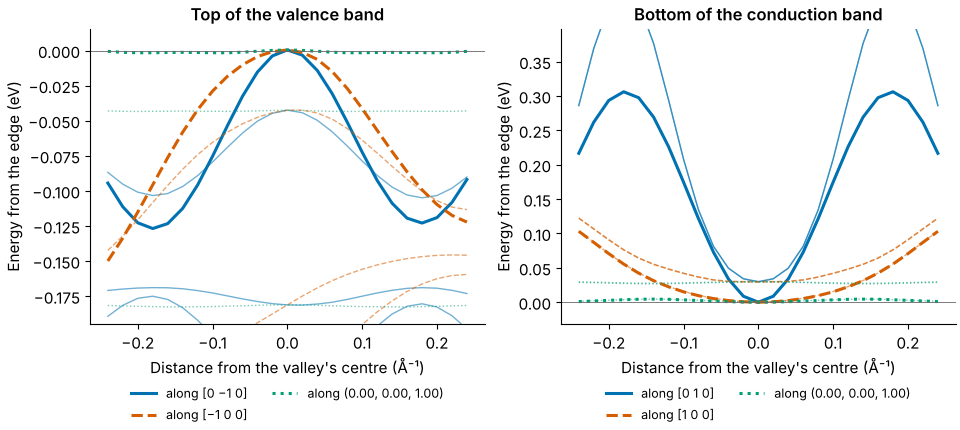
The interpolated bands of SrMnAg2I8 (S14) near each edge, in r²SCAN+U, along the three principal axes of that side's conductivity. Thick lines are the band at the edge, and thin ones any of the next three that come into view. The two panels have their own scales.

The band at the holes' edge, in eV from that edge, through k = (0.286, 0.5, 0.5):

| Distance (Å⁻¹) | Along [0 −1 0] | Along [−1 0 0] | Along (0.00, 0.00, 1.00) |
| --- | --- | --- | --- |
| −0.24 | −0.0944 | −0.1499 | −0.0006 |
| −0.22 | −0.1113 | −0.1336 | −0.0013 |
| −0.20 | −0.1227 | −0.1151 | −0.0016 |
| −0.18 | −0.1268 | −0.0957 | −0.0016 |
| −0.16 | −0.1233 | −0.0763 | −0.0014 |
| −0.14 | −0.1125 | −0.0582 | −0.0013 |
| −0.12 | −0.0958 | −0.0422 | −0.0014 |
| −0.10 | −0.0753 | −0.0289 | −0.0016 |
| −0.08 | −0.0534 | −0.0183 | −0.0016 |
| −0.06 | −0.0326 | −0.0102 | −0.0012 |
| −0.04 | −0.0153 | −0.0043 | −0.0005 |
| −0.02 | −0.0038 | −0.0008 | 0.0001 |
| 0.00 | 0.0004 | 0.0004 | 0.0004 |
| 0.02 | −0.0033 | −0.0013 | 0.0001 |
| 0.04 | −0.0142 | −0.0063 | −0.0005 |
| 0.06 | −0.0308 | −0.0150 | −0.0012 |
| 0.08 | −0.0510 | −0.0270 | −0.0016 |
| 0.10 | −0.0724 | −0.0414 | −0.0016 |
| 0.12 | −0.0925 | −0.0568 | −0.0014 |
| 0.14 | −0.1088 | −0.0720 | −0.0013 |
| 0.16 | −0.1194 | −0.0864 | −0.0014 |
| 0.18 | −0.1229 | −0.0992 | −0.0015 |
| 0.20 | −0.1190 | −0.1097 | −0.0016 |
| 0.22 | −0.1082 | −0.1174 | −0.0013 |
| 0.24 | −0.0919 | −0.1222 | −0.0006 |

Its rise is its mean move away from the gap at ±0.04 Å⁻¹, and a parabola has m/mₑ = 3.81 eV Å² × k² over that rise. These masses are the fitted series' at this one point, and the next section's average over all the warm carriers. A rise that is smaller than the fit's miss of 6.6 meV gives only a rough one.

| Along | Rise (meV) | Mass (mₑ) |
| --- | --- | --- |
| [0 −1 0] | 15.15 | 0.40 |
| [−1 0 0] | 5.70 | 1.1 |
| (0.00, 0.00, 1.00) | 0.90 | 6.8 |

The band at the electrons' edge, in eV from that edge, through k = (0, 0, 0):

| Distance (Å⁻¹) | Along [0 1 0] | Along [1 0 0] | Along (0.00, 0.00, 1.00) |
| --- | --- | --- | --- |
| −0.24 | 0.2166 | 0.1031 | 0.0009 |
| −0.22 | 0.2619 | 0.0870 | 0.0018 |
| −0.20 | 0.2935 | 0.0707 | 0.0027 |
| −0.18 | 0.3061 | 0.0555 | 0.0036 |
| −0.16 | 0.2975 | 0.0423 | 0.0043 |
| −0.14 | 0.2692 | 0.0313 | 0.0045 |
| −0.12 | 0.2262 | 0.0224 | 0.0042 |
| −0.10 | 0.1747 | 0.0151 | 0.0034 |
| −0.08 | 0.1215 | 0.0095 | 0.0025 |
| −0.06 | 0.0728 | 0.0053 | 0.0016 |
| −0.04 | 0.0338 | 0.0024 | 0.0008 |
| −0.02 | 0.0087 | 0.0006 | 0.0002 |
| 0.00 | 0.0000 | 0.0000 | 0.0000 |
| 0.02 | 0.0087 | 0.0006 | 0.0002 |
| 0.04 | 0.0338 | 0.0024 | 0.0008 |
| 0.06 | 0.0728 | 0.0053 | 0.0016 |
| 0.08 | 0.1215 | 0.0095 | 0.0025 |
| 0.10 | 0.1747 | 0.0151 | 0.0034 |
| 0.12 | 0.2262 | 0.0224 | 0.0042 |
| 0.14 | 0.2692 | 0.0313 | 0.0045 |
| 0.16 | 0.2975 | 0.0423 | 0.0043 |
| 0.18 | 0.3061 | 0.0555 | 0.0036 |
| 0.20 | 0.2935 | 0.0707 | 0.0027 |
| 0.22 | 0.2619 | 0.0870 | 0.0018 |
| 0.24 | 0.2166 | 0.1031 | 0.0009 |

Its rises and masses are found in the same way. A rise that is smaller than the fit's miss gives only a rough mass.

| Along | Rise (meV) | Mass (mₑ) |
| --- | --- | --- |
| [0 1 0] | 33.80 | 0.18 |
| [1 0 0] | 2.40 | 2.5 |
| (0.00, 0.00, 1.00) | 0.80 | 7.6 |

### Effective masses

The mass that counts for conduction averages over every valley and band that the carriers occupy. With one time τ between collisions, σ = ne²τ/m, so the calculated σ/τ and n give the tensor 1/m without any knowledge of τ.

For holes at 300 K, BoltzTraP2 returned these densities and conductivities, with σ/τ in 10¹⁶ S/(m s):

| Fermi level into the band (eV) | Holes per cm³ | xx | xy | xz | yy | yz | zz |
| --- | --- | --- | --- | --- | --- | --- | --- |
| −0.230 | 1.13×10¹⁶ | 0.0129 | −0.0014 | 0.0000 | 0.0345 | 0.0000 | 0.0002 |
| −0.210 | 2.46×10¹⁶ | 0.0280 | −0.0031 | 0.0000 | 0.0748 | 0.0000 | 0.0004 |
| −0.190 | 5.33×10¹⁶ | 0.0607 | −0.0067 | 0.0000 | 0.1622 | 0.0000 | 0.0008 |
| −0.170 | 1.16×10¹⁷ | 0.1316 | −0.0146 | 0.0000 | 0.3514 | 0.0001 | 0.0018 |
| −0.150 | 2.50×10¹⁷ | 0.2850 | −0.0316 | 0.0000 | 0.7611 | 0.0002 | 0.0040 |
| −0.130 | 5.42×10¹⁷ | 0.6169 | −0.0685 | 0.0000 | 1.6473 | 0.0004 | 0.0086 |
| −0.110 | 1.17×10¹⁸ | 1.3328 | −0.1483 | 0.0001 | 3.5585 | 0.0009 | 0.0186 |
| −0.090 | 2.53×10¹⁸ | 2.8684 | −0.3200 | 0.0001 | 7.6572 | 0.0020 | 0.0401 |
| −0.070 | 5.44×10¹⁸ | 6.1235 | −0.6874 | 0.0003 | 16.3416 | 0.0041 | 0.0862 |
| −0.050 | 1.16×10¹⁹ | 12.8590 | −1.4615 | 0.0005 | 34.2932 | 0.0082 | 0.1836 |
| −0.030 | 2.42×10¹⁹ | 26.1628 | −3.0444 | 0.0007 | 69.6700 | 0.0150 | 0.3842 |
| −0.010 | 4.89×10¹⁹ | 50.4021 | −6.1022 | 0.0003 | 133.7910 | 0.0228 | 0.7816 |
| +0.010 | 9.45×10¹⁹ | 89.5539 | −11.4525 | −0.0028 | 236.1070 | 0.0251 | 1.5260 |

Between those rows, the 1.0×10¹⁷ holes per cm³ of a net doping of 10¹⁷ have this σ/τ, in the same unit:

```
    0.1139    -0.0126     0.0000
   -0.0126     0.3042     0.0001
    0.0000     0.0001     0.0016
```

Dividing by ne²/mₑ = 0.2818, also in that unit, gives 1/m in 1/mₑ:

```
    0.404    -0.045     0.000
   -0.045     1.079     0.000
    0.000     0.000     0.006
```

Its principal masses are 0.92 along [0 1 0], 2.5 along [1 0 0] and over 30 along (0.00, 0.00, 1.00). The conductivity mass of grains side by side is their harmonic mean, 2.01 mₑ. The Fermi level lies 0.174 eV from the edge, inside the gap, where one parabolic band of free electrons would hold 3.03×10¹⁶ per cm³. The density-of-states mass is therefore (1.00×10¹⁷/3.03×10¹⁶)^(2/3) = 2.22 mₑ.

With four different tenths of the k-points left out of the fit, though never the two at the edges, the conductivity mass is 2.050, 2.566, 1.992 and 2.009. Its largest change, 0.55 mₑ, is taken as the error from the sampling.

For electrons at 300 K, BoltzTraP2 returned these densities and conductivities, with σ/τ in 10¹⁶ S/(m s):

| Fermi level into the band (eV) | Electrons per cm³ | xx | xy | xz | yy | yz | zz |
| --- | --- | --- | --- | --- | --- | --- | --- |
| −0.213 | 1.13×10¹⁶ | 0.0148 | −0.0057 | 0.0000 | 0.1591 | 0.0002 | 0.0002 |
| −0.193 | 2.46×10¹⁶ | 0.0322 | −0.0123 | 0.0000 | 0.3449 | 0.0005 | 0.0004 |
| −0.173 | 5.32×10¹⁶ | 0.0697 | −0.0267 | 0.0000 | 0.7476 | 0.0011 | 0.0008 |
| −0.153 | 1.15×10¹⁷ | 0.1511 | −0.0579 | 0.0000 | 1.6196 | 0.0023 | 0.0018 |
| −0.133 | 2.50×10¹⁷ | 0.3272 | −0.1254 | 0.0000 | 3.5066 | 0.0051 | 0.0038 |
| −0.113 | 5.40×10¹⁷ | 0.7075 | −0.2710 | 0.0001 | 7.5812 | 0.0109 | 0.0082 |
| −0.093 | 1.16×10¹⁸ | 1.5256 | −0.5839 | 0.0002 | 16.3414 | 0.0234 | 0.0175 |
| −0.073 | 2.50×10¹⁸ | 3.2703 | −1.2497 | 0.0004 | 35.0016 | 0.0495 | 0.0372 |
| −0.053 | 5.28×10¹⁸ | 6.9251 | −2.6374 | 0.0008 | 73.9978 | 0.1024 | 0.0769 |
| −0.033 | 1.09×10¹⁹ | 14.3157 | −5.4141 | 0.0017 | 152.5090 | 0.2022 | 0.1519 |
| −0.013 | 2.16×10¹⁹ | 28.3404 | −10.5687 | 0.0036 | 300.4600 | 0.3695 | 0.2778 |
| +0.007 | 3.99×10¹⁹ | 52.4112 | −19.0325 | 0.0070 | 552.5040 | 0.6066 | 0.4557 |
| +0.027 | 6.79×10¹⁹ | 88.5183 | −30.6958 | 0.0125 | 930.7410 | 0.8855 | 0.6626 |

Between those rows, the 1.0×10¹⁷ electrons per cm³ of a net doping of 10¹⁷ have this σ/τ, in the same unit:

```
    0.1310    -0.0502     0.0000
   -0.0502     1.4041     0.0020
    0.0000     0.0020     0.0015
```

Dividing by ne²/mₑ = 0.2818, also in that unit, gives 1/m in 1/mₑ:

```
    0.465    -0.178     0.000
   -0.178     4.983     0.007
    0.000     0.007     0.005
```

Its principal masses are 0.20 along [0 1 0], 2.2 along [1 0 0] and over 30 along (0.00, 0.00, 1.00). The conductivity mass of grains side by side is their harmonic mean, 0.550 mₑ. The Fermi level lies 0.157 eV from the edge, inside the gap, where one parabolic band of free electrons would hold 5.76×10¹⁶ per cm³. The density-of-states mass is therefore (1.00×10¹⁷/5.76×10¹⁶)^(2/3) = 1.44 mₑ.

With four different tenths of the k-points left out of the fit, though never the two at the edges, the conductivity mass is 0.5528, 0.5629, 0.5373 and 0.5447. Its largest change, 0.013 mₑ, is taken as the error from the sampling. BoltzTraP2's four fits and sums, for both carriers, took 15 s on 4 CPUs (AMD EPYC).

Hotter carriers reach further from the edge, where a band is no longer a parabola and other valleys begin:

| Carriers | T (K) | Lightest | Middle | Heaviest | Conductivity mass | Density-of-states mass |
| --- | --- | --- | --- | --- | --- | --- |
| holes | 300 | 0.924 | 2.49 | over 30 | 2.01 | 2.22 |
| holes | 600 | 2.21 | 5.31 | over 30 | 4.64 | 2.80 |
| holes | 900 | 3.98 | 8.04 | over 30 | 7.86 | 3.04 |
| electrons | 300 | 0.200 | 2.18 | over 30 | 0.550 | 1.44 |
| electrons | 600 | 0.244 | 2.98 | over 30 | 0.677 | 1.46 |
| electrons | 900 | 0.319 | 4.38 | over 30 | 0.890 | 1.51 |

### The undoped crystal

A band holds carriers as N = 2(m kT/2πħ²)^(3/2) levels at its edge would, with m the density-of-states mass above. Heat then excites nᵢ = √(N_c N_v) exp(−E_g/2kT) of each kind. The gap is 0.933 eV, as these bands have it, and is kept at its value for atoms at rest.

| T (K) | N_c (per cm³) | N_v (per cm³) | E_g/2kT | nᵢ (per cm³) | Fermi level above the valence top (eV) |
| --- | --- | --- | --- | --- | --- |
| 300 | 4.36×10¹⁹ | 8.29×10¹⁹ | 18.05 | 8.69×10¹¹ | 0.475 |
| 600 | 1.25×10²⁰ | 3.33×10²⁰ | 9.03 | 2.45×10¹⁶ | 0.492 |
| 900 | 2.43×10²⁰ | 6.91×10²⁰ | 6.02 | 9.98×10¹⁷ | 0.507 |

### The Hall effect

With one kind of carrier alone, a Hall measurement gives n/r in place of the carriers' density n. With one time between collisions, the factor r is 1 for a single parabolic band, and departs from it where bands are warped or where light and heavy carriers conduct together. The sums were taken on a mesh of 125×27×21. For each carrier, S is the sum of v²(−∂f/∂E) along an axis, in 1/mₑ, and A is that of the slopes times the band's curvature in the plane of two axes, in 1/mₑ². For a field along axis 3, r₃ = A₁₂/(S₁S₂), and likewise for the others. None is given where the carriers would have to move along an axis with a mass over 3, since they would hop. A time that changes with energy would raise r. The fit and these sums took 14 s on 16 CPUs (AMD EPYC).

For holes, axes 1, 2 and 3 lie along [0 −1 0], [−1 0 0] and (0.00, 0.00, 1.00).

| T (K) | Per cm³ | S₁ | S₂ | S₃ | A₂₃ | A₁₃ | A₁₂ | r₃ |
| --- | --- | --- | --- | --- | --- | --- | --- | --- |
| 300 | 10¹⁷ | 1.083 | 0.4012 | 0.005624 | 4.772×10⁻⁴ | 4.047×10⁻⁴ | 0.6251 | 1.44 |
| 300 | 10¹⁹ | 1.058 | 0.3925 | 0.005627 | 3.991×10⁻⁴ | 1.994×10⁻⁴ | 0.6011 | 1.45 |
| 300 | 10²⁰ | 0.8812 | 0.3300 | 0.005742 | −6.741×10⁻⁵ | −9.603×10⁻⁴ | 0.4379 | 1.51 |
| 600 | 10¹⁷ | 0.4526 | 0.1883 | 0.006137 | −3.027×10⁻⁵ | −3.548×10⁻⁴ | 0.1869 | 2.19 |
| 600 | 10¹⁹ | 0.4480 | 0.1868 | 0.006141 | −3.392×10⁻⁵ | −3.601×10⁻⁴ | 0.1837 | 2.20 |
| 600 | 10²⁰ | 0.4092 | 0.1737 | 0.006173 | −5.739×10⁻⁵ | −3.842×10⁻⁴ | 0.1576 | 2.22 |
| 900 | 10¹⁷ | 0.2512 | 0.1244 | 0.006170 | 1.808×10⁻⁴ | 4.977×10⁻⁵ | 0.08332 | 2.67 |
| 900 | 10¹⁹ | 0.2495 | 0.1239 | 0.006171 | 1.817×10⁻⁴ | 5.202×10⁻⁵ | 0.08240 | 2.67 |
| 900 | 10²⁰ | 0.2353 | 0.1193 | 0.006179 | 1.906×10⁻⁴ | 7.468×10⁻⁵ | 0.07455 | 2.65 |

For electrons, axes 1, 2 and 3 lie along [0 1 0], [1 0 0] and (0.00, 0.00, 1.00).

| T (K) | Per cm³ | S₁ | S₂ | S₃ | A₂₃ | A₁₃ | A₁₂ | r₃ |
| --- | --- | --- | --- | --- | --- | --- | --- | --- |
| 300 | 10¹⁷ | 4.990 | 0.4578 | 0.005385 | 0.002466 | 0.02526 | 2.219 | 0.97 |
| 300 | 10¹⁹ | 4.971 | 0.4588 | 0.004969 | 0.002319 | 0.02302 | 2.216 | 0.97 |
| 300 | 10²⁰ | 4.807 | 0.4493 | 0.002962 | 0.001672 | 0.01267 | 2.123 | 0.98 |
| 600 | 10¹⁷ | 4.091 | 0.3356 | 0.002406 | 0.001283 | 0.009658 | 1.546 | 1.13 |
| 600 | 10¹⁹ | 4.066 | 0.3322 | 0.002326 | 0.001251 | 0.009240 | 1.527 | 1.13 |
| 600 | 10²⁰ | 3.835 | 0.2990 | 0.001764 | 0.001013 | 0.006299 | 1.349 | 1.18 |
| 900 | 10¹⁷ | 3.140 | 0.2295 | 0.001402 | 7.254×10⁻⁴ | 0.003842 | 0.9783 | 1.36 |
| 900 | 10¹⁹ | 3.121 | 0.2271 | 0.001375 | 7.119×10⁻⁴ | 0.003693 | 0.9659 | 1.37 |
| 900 | 10²⁰ | 2.948 | 0.2066 | 0.001167 | 6.016×10⁻⁴ | 0.002517 | 0.8566 | 1.41 |

### Limits

A mass's error bar is its largest change when a tenth of the k-points is left out of the fit. That covers the sampling alone, and not the functional or the model. Along (0.00, 0.00, 1.00) the holes' mass is over 3, so their motion that way would be by hopping, and band transport's values along it aren't to be believed. Along (0.00, 0.00, 1.00) the electrons' mass is over 3, so their motion that way would be by hopping, and band transport's values along it aren't to be believed. Spin–orbit coupling is left out of S14, though heavy elements make up much of a band edge in the run that relaxed the cell, so that side's mass is uncertain. Any open shell's filling is the one in which the run settled, and wasn't compared with others. No Boltzmann mobility is given. Moments that heat has disordered would scatter the carriers and change their bands, which this calculation leaves out. Whether the crystal can be doped is a question for its defects.

## Thermoelectric transport in SrMnAg2I8 (S14)

The bands are VASP's, in r²SCAN, with a Hubbard U where the polymorph has one.

The values are those of state S14, which stands for the polymorph. The bands, and any rates of scattering, are those of the calculation of the carriers.

### From the bands alone

The Seebeck coefficient S is the mean entropy that a carrier takes with it, over its charge. It depends on how the time between collisions changes with energy, and not on its size, so with few carriers, all of one kind, the bands nearly settle it. Rigid bands are filled to each doping. Two simple models show how much it hangs on the scattering: one time for all carriers, and a rate in proportion to the density of states, as sound waves give. σ/τ is the conductivity for each second of that one time. A mean S is tr(σS)/tr σ, in which each direction counts by its conductivity, so off-diagonal terms can put it outside the three entries shown. The second model's rate can turn the sign of S, which is that model's doing and no prediction. Where heat excites about as many carriers as the doping gives, electrons and holes cancel in S, which then hangs on the gap and on the ratio of their times.

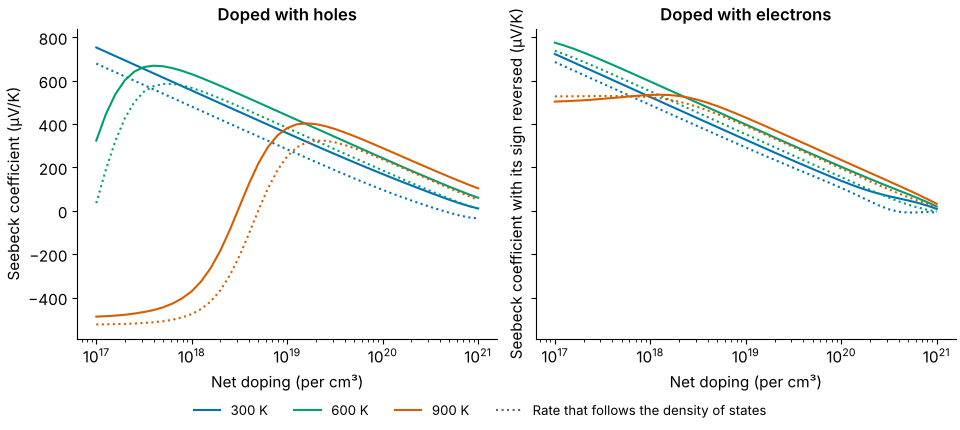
The Seebeck coefficient of SrMnAg2I8 (S14) from its bands alone, for grains side by side. Solid lines give every carrier the same time between collisions, and dotted ones a rate of scattering in proportion to the density of states.

With holes, BoltzTraP2's sums give the following, with S in μV/K:

| T (K) | Net doping per cm³ | Fermi level into the band (eV) | S xx | S yy | S zz | Mean S | Mean S in the second model | σ/τ (S/(m s)) |
| --- | --- | --- | --- | --- | --- | --- | --- | --- |
| 300 | 10¹⁷ | −0.174 | +757 | +751 | +856 | +753 | +679 | 1.40×10¹⁵ |
| 300 | 3×10¹⁷ | −0.145 | +663 | +656 | +762 | +658 | +584 | 4.19×10¹⁵ |
| 300 | 10¹⁸ | −0.114 | +559 | +552 | +658 | +555 | +481 | 1.40×10¹⁶ |
| 300 | 3×10¹⁸ | −0.086 | +465 | +458 | +564 | +460 | +386 | 4.17×10¹⁶ |
| 300 | 10¹⁹ | −0.054 | +362 | +355 | +462 | +358 | +283 | 1.37×10¹⁷ |
| 300 | 3×10¹⁹ | −0.024 | +271 | +263 | +371 | +266 | +192 | 3.93×10¹⁷ |
| 300 | 10²⁰ | +0.012 | +176 | +166 | +276 | +169 | +97 | 1.14×10¹⁸ |
| 300 | 3×10²⁰ | +0.051 | +97 | +82 | +193 | +87 | +21 | 2.49×10¹⁸ |
| 300 | 10²¹ | +0.113 | +30 | +1 | +111 | +11 | −35 | 3.65×10¹⁸ |
| 600 | 10¹⁷ | −0.416 | +685 | +206 | +909 | +324 | +36 | 8.82×10¹⁴ |
| 600 | 3×10¹⁷ | −0.362 | +736 | +626 | +854 | +659 | +540 | 1.92×10¹⁵ |
| 600 | 10¹⁸ | −0.300 | +653 | +619 | +755 | +630 | +567 | 6.10×10¹⁵ |
| 600 | 3×10¹⁸ | −0.243 | +560 | +533 | +661 | +542 | +484 | 1.82×10¹⁶ |
| 600 | 10¹⁹ | −0.181 | +457 | +431 | +558 | +439 | +382 | 6.02×10¹⁶ |
| 600 | 3×10¹⁹ | −0.123 | +363 | +336 | +463 | +345 | +288 | 1.77×10¹⁷ |
| 600 | 10²⁰ | −0.058 | +262 | +233 | +360 | +243 | +186 | 5.53×10¹⁷ |
| 600 | 3×10²⁰ | +0.006 | +174 | +140 | +268 | +152 | +96 | 1.40×10¹⁸ |
| 600 | 10²¹ | +0.093 | +95 | +39 | +169 | +60 | +9 | 2.84×10¹⁸ |
| 900 | 10¹⁷ | −0.503 | −112 | −531 | +554 | −488 | −524 | 3.38×10¹⁶ |
| 900 | 3×10¹⁷ | −0.496 | −57 | −519 | +582 | −468 | −518 | 3.14×10¹⁶ |
| 900 | 10¹⁸ | −0.470 | +131 | −450 | +641 | −371 | −476 | 2.53×10¹⁶ |
| 900 | 3×10¹⁸ | −0.414 | +425 | −131 | +661 | −5 | −229 | 2.14×10¹⁶ |
| 900 | 10¹⁹ | −0.327 | +496 | +326 | +590 | +382 | +251 | 3.91×10¹⁶ |
| 900 | 3×10¹⁹ | −0.242 | +423 | +357 | +499 | +381 | +318 | 1.07×10¹⁷ |
| 900 | 10²⁰ | −0.147 | +323 | +269 | +395 | +289 | +237 | 3.39×10¹⁷ |
| 900 | 3×10²⁰ | −0.055 | +234 | +176 | +301 | +198 | +146 | 9.13×10¹⁷ |
| 900 | 10²¹ | +0.059 | +149 | +70 | +198 | +104 | +51 | 2.20×10¹⁸ |

With four different tenths of the k-points left out of the fit, the mean S at 300 K and 10¹⁹ holes per cm³ is +358.4, +373.8, +356.0 and +356.6.

With electrons, BoltzTraP2's sums give the following, with S in μV/K:

| T (K) | Net doping per cm³ | Fermi level into the band (eV) | S xx | S yy | S zz | Mean S | Mean S in the second model | σ/τ (S/(m s)) |
| --- | --- | --- | --- | --- | --- | --- | --- | --- |
| 300 | 10¹⁷ | −0.157 | −723 | −724 | −645 | −723 | −686 | 5.12×10¹⁵ |
| 300 | 3×10¹⁷ | −0.129 | −628 | −629 | −551 | −628 | −591 | 1.54×10¹⁶ |
| 300 | 10¹⁸ | −0.097 | −524 | −525 | −447 | −525 | −488 | 5.12×10¹⁶ |
| 300 | 3×10¹⁸ | −0.069 | −430 | −431 | −353 | −430 | −394 | 1.54×10¹⁷ |
| 300 | 10¹⁹ | −0.036 | −326 | −328 | −252 | −327 | −292 | 5.10×10¹⁷ |
| 300 | 3×10¹⁹ | −0.003 | −231 | −236 | −162 | −235 | −202 | 1.52×10¹⁸ |
| 300 | 10²⁰ | +0.044 | −126 | −140 | −73 | −138 | −106 | 4.94×10¹⁸ |
| 300 | 3×10²⁰ | +0.112 | −31 | −73 | −5 | −70 | −11 | 1.27×10¹⁹ |
| 300 | 10²¹ | +0.218 | +21 | −10 | −17 | −9 | +8 | 2.37×10¹⁹ |
| 600 | 10¹⁷ | −0.366 | −710 | −781 | −490 | −775 | −738 | 4.43×10¹⁵ |
| 600 | 3×10¹⁷ | −0.312 | −668 | −701 | −600 | −698 | −654 | 1.26×10¹⁶ |
| 600 | 10¹⁸ | −0.250 | −572 | −599 | −526 | −596 | −551 | 4.16×10¹⁶ |
| 600 | 3×10¹⁸ | −0.192 | −477 | −504 | −434 | −502 | −457 | 1.25×10¹⁷ |
| 600 | 10¹⁹ | −0.129 | −374 | −401 | −331 | −398 | −353 | 4.13×10¹⁷ |
| 600 | 3×10¹⁹ | −0.070 | −278 | −307 | −238 | −304 | −259 | 1.22×10¹⁸ |
| 600 | 10²⁰ | +0.002 | −174 | −206 | −140 | −203 | −156 | 3.88×10¹⁸ |
| 600 | 3×10²⁰ | +0.083 | −80 | −118 | −65 | −116 | −64 | 1.00×10¹⁹ |
| 600 | 10²¹ | +0.211 | −17 | −20 | −54 | −20 | +4 | 1.95×10¹⁹ |
| 900 | 10¹⁷ | −0.422 | −165 | −541 | +521 | −504 | −528 | 3.66×10¹⁶ |
| 900 | 3×10¹⁷ | −0.415 | −213 | −547 | +483 | −516 | −529 | 3.97×10¹⁶ |
| 900 | 10¹⁸ | −0.389 | −338 | −553 | +322 | −534 | −524 | 5.33×10¹⁶ |
| 900 | 3×10¹⁸ | −0.333 | −444 | −520 | −88 | −514 | −482 | 1.05×10¹⁷ |
| 900 | 10¹⁹ | −0.246 | −404 | −432 | −331 | −430 | −391 | 3.18×10¹⁷ |
| 900 | 3×10¹⁹ | −0.159 | −316 | −339 | −290 | −337 | −298 | 9.33×10¹⁷ |
| 900 | 10²⁰ | −0.059 | −214 | −236 | −197 | −234 | −195 | 2.96×10¹⁸ |
| 900 | 3×10²⁰ | +0.046 | −123 | −142 | −120 | −141 | −103 | 7.77×10¹⁸ |
| 900 | 10²¹ | +0.200 | −54 | −31 | −81 | −32 | −20 | 1.61×10¹⁹ |

With four different tenths of the k-points left out of the fit, the mean S at 300 K and 10¹⁹ electrons per cm³ is −323.1, −327.4, −319.4 and −324.2.

### Limits

The error bar on a Seebeck coefficient from the bands alone is its largest change when a tenth of the k-points is left out of the fit. That covers the sampling alone, and not the functional or the model. Along (0.00, 0.00, 1.00) the holes' mass is over 3, so their motion that way would be by hopping, and band transport's values along it aren't to be believed. Along (0.00, 0.00, 1.00) the electrons' mass is over 3, so their motion that way would be by hopping, and band transport's values along it aren't to be believed. Spin–orbit coupling is left out of S14, though heavy elements make up much of a band edge in the run that relaxed the cell, so that side's mass is uncertain. U − J is 1.8 eV on Mn d, as fixed by matching HSE06's moment in this compound. The moments were started opposed, as in the lowest of the calculated orders, and the cell ended with 0.0 μB. That state is kept at every temperature. Any open shell's filling is the one in which the run settled, and wasn't compared with others. No power factor is given. Moments that heat has disordered would scatter the carriers and change their bands, which this calculation leaves out. The bands are taken as rigid, and as they are at 0 K. Whether the crystal can be doped so far, or survives these temperatures, isn't decided here.
